# Simulated properties of TaVAu2O6, polymorph F1

The nominal charges in TaVAu2O6 are Ta +5, V +5, Au +1 and O -2. A structure search gave the polymorphs and their orderings their names. “The learned potential” is the interatomic potential of that search. Our DFT code, like VASP, is a plane-wave DFT code. These logs supplement a report on the compound, whose other calculations supply the inputs that aren't derived here.

F1-1, one ordering of polymorph F1, as relaxed in r²SCAN+rVV10 with no U, in fractional coordinates:
P-1; a 5.291, b 5.800, c 8.819, α 80.8, β 85.3, γ 89.9
Ta 2i 0.401 0.280 0.375
V 2i 0.025 0.796 0.304
Au 2i 0.744 0.378 0.993
Au 2i 0.757 0.876 0.989
O 2i 0.794 0.939 0.749
O 2i 0.342 0.682 0.777
O 1f 0.500 0.000 0.500
O 1h 0.500 0.500 0.500
O 2i 0.957 0.749 0.495
O 2i 0.199 0.555 0.247
O 2i 0.252 0.182 0.776
Ta has 6 O at 1.82–2.14 Å; V has 4 O at 1.67–1.79 Å; Au has 2 O at 2.01–2.09 Å.
By those neighbours, the Ta polyhedra share corners with one another and form chains; no two V share an anion; no two Au share an anion. All the bonds between cations and anions together form a three-dimensional network.

A calculation below may use another cell or other axes, or relax the structure again.

## Charges and bonding of TaVAu2O6 in polymorph F1

Values are for ordering F1-1 (P-1) alone. It stands for 100% of this polymorph's weight at 300 K, which includes any orderings that have no DFT of their own.

Bader's analysis divides space at the surfaces across which the electron density has no gradient, so that each nucleus has a basin. The basins were found in the density of all electrons, rebuilt from the projector-augmented waves, with the weights of Yu and Trinkle in critic2. The smooth valence density was then added up in them, since a grid can't resolve the cusps at the nuclei.

The cell has 20 atoms, and these vectors in Å, which fix the axes x, y and z and all fractional coordinates: a₁ = (5.2915, -0.0026, 0.0128); a₂ = (0.0085, 5.7998, -0.0062); a₃ = (0.6949, 1.4202, 8.6760). The density is that of r²SCAN+rVV10 in VASP at 600 eV, on a 5×4×3 mesh of k-points, and is tabulated on a grid of 80×90×128 points.

```
       N       E                     dE             d eps       ncg     rms          rms(c)
DAV:   1    -0.440218124408E+03   -0.44022E+03   -0.86815E+00 13456   0.422E+01    0.580E+01
DAV:   2    -0.440377096195E+03   -0.15897E+00   -0.49602E+00 12760   0.504E+01    0.392E+01
DAV:   3    -0.445090140758E+03   -0.47130E+01   -0.20506E+01 13024   0.110E+02    0.239E+01
DAV:   4    -0.439637896889E+03    0.54522E+01   -0.36083E+00 13368   0.348E+01    0.612E+00
DAV:   5    -0.439177349040E+03    0.46055E+00   -0.20542E+00 13352   0.213E+01    0.179E+00
DAV:   6    -0.439183016916E+03   -0.56679E-02   -0.25353E-01 13680   0.627E+00    0.987E-01
DAV:   7    -0.439182058646E+03    0.95827E-03   -0.35187E-02 13880   0.277E+00    0.662E-01
DAV:   8    -0.439182520997E+03   -0.46235E-03   -0.79383E-03 13888   0.825E-01    0.370E-01
DAV:   9    -0.439182804665E+03   -0.28367E-03   -0.31024E-03 13256   0.102E+00    0.219E-01
DAV:  10    -0.439182403422E+03    0.40124E-03   -0.13267E-03 12896   0.612E-01    0.879E-02
DAV:  11    -0.439182418667E+03   -0.15245E-04   -0.31930E-04 13640   0.122E-01    0.570E-02
DAV:  12    -0.439182415671E+03    0.29959E-05   -0.50535E-05  8488   0.548E-02
   1 F= -.43918242E+03 E0= -.43918242E+03  d E =-.244491E-48
```

This is critic2's table, with the atoms in order of atomic number. Volumes are in bohr³, each of 0.14818 Å³. The last column has the valence electrons in each basin, and the columns cp, ncp and mult, which label the sites, aren't used. Nor are Pop and Lap, the sums of the whole density and its Laplacian, which the cusps spoil.

```
* Integrated atomic properties
# Integrable properties 1 to 4
# Id   cp   ncp   Name  Z   mult     Volume            Pop             Lap          electrons
  1    1    1      O    8   --   8.36511933E+01  9.03588337E+00 -1.31878043E-01  7.06727536E+00
  2    2    2      O    8   --   9.04528635E+01  8.95010617E+00  2.22817930E+00  6.99058153E+00
  3    3    3      O    8   --   9.50268091E+01  9.48390274E+00  2.69982693E-03  7.16114384E+00
  4    4    4      O    8   --   9.61460051E+01  9.49286036E+00  3.70691809E+00  7.17014723E+00
  5    5    5      O    8   --   9.33946820E+01  8.94549349E+00  8.75966860E-01  6.99302379E+00
  6    6    5      O    8   --   9.33946820E+01  8.94549349E+00  8.75966860E-01  6.99302379E+00
  7    7    1      O    8   --   8.36511933E+01  9.03588337E+00 -1.31878043E-01  7.06727536E+00
  8    8    6      O    8   --   8.35466229E+01  9.07413818E+00  1.88178606E+00  7.06512466E+00
  9    9    6      O    8   --   8.35466229E+01  9.07413818E+00  1.88178606E+00  7.06512466E+00
  10   10   7      O    8   --   8.77350479E+01  8.82920307E+00 -9.11469003E-01  6.85622769E+00
  11   11   2      O    8   --   9.04528635E+01  8.95010617E+00  2.22817930E+00  6.99058153E+00
  12   12   7      O    8   --   8.77350479E+01  8.82920307E+00 -9.11469002E-01  6.85622769E+00
  13   13   8      V    23  --   5.13285783E+01  2.13985531E+01 -6.77473090E-01  1.07875039E+01
  14   14   8      V    23  --   5.13285783E+01  2.13985531E+01 -6.77473090E-01  1.07875039E+01
  15   15   9      Ta   73  --   6.45063304E+01  7.71254006E+01 -2.08703397E+00  1.00449492E+01
  16   16   9      Ta   73  --   6.45063304E+01  7.71254006E+01 -2.08703397E+00  1.00449492E+01
  17   17   10     Au   79  --   1.24141744E+02  7.70651014E+01 -4.01158605E+00  1.85051049E+01
  18   18   11     Au   79  --   1.24044344E+02  7.28574359E+01  9.78698976E-01  1.85245626E+01
  19   19   10     Au   79  --   1.24141744E+02  7.70651014E+01 -4.01158605E+00  1.85051049E+01
  20   20   11     Au   79  --   1.24044344E+02  7.28574359E+01  9.78698975E-01  1.85245626E+01
------------------------------------------------------------------------------------------------
  Sum                            1.79677563E+03  6.05539394E+02 -3.11892734E-11  1.99999998E+02
```

critic2 took 5.0 s, reading the grids included, with 16 threads (Intel(R) Xeon(R) Processor).

The basins hold 200.000 of the cell's 200 valence electrons, and fill 266.25 of its 266.25 Å³. An atom's charge is the valence count that the calculation gives it, less the electrons N in its basin. Its radius is that of a sphere of the basin's volume.

| Site | Atoms | Fractional position | Valence | N | Charge (e) | Volume (Å³) | Radius (Å) |
| --- | --- | --- | --- | --- | --- | --- | --- |
| Ta | 2 | 0.401 0.280 0.375 | 13 | 10.045 | +2.955 | 9.56 | 1.32 |
| V | 2 | 0.025 0.796 0.304 | 13 | 10.787 | +2.213 | 7.61 | 1.22 |
| Au1 | 2 | 0.744 0.378 0.993 | 19 | 18.505 | +0.495 | 18.40 | 1.64 |
| Au2 | 2 | 0.757 0.876 0.989 | 19 | 18.525 | +0.475 | 18.38 | 1.64 |
| O1 | 2 | 0.794 0.939 0.749 | 6 | 7.067 | -1.067 | 12.40 | 1.44 |
| O2 | 2 | 0.342 0.682 0.777 | 6 | 6.991 | -0.991 | 13.40 | 1.47 |
| O3 | 1 | 0.500 0.000 0.500 | 6 | 7.161 | -1.161 | 14.08 | 1.50 |
| O4 | 1 | 0.500 0.500 0.500 | 6 | 7.170 | -1.170 | 14.25 | 1.50 |
| O5 | 2 | 0.957 0.749 0.495 | 6 | 6.993 | -0.993 | 13.84 | 1.49 |
| O6 | 2 | 0.199 0.555 0.247 | 6 | 7.065 | -1.065 | 12.38 | 1.44 |
| O7 | 2 | 0.252 0.182 0.776 | 6 | 6.856 | -0.856 | 13.00 | 1.46 |

For an error bar the charges were found again in r²SCAN with lighter settings: 500 eV, a 2×2×2 mesh, a grid of 64×72×108 points and no rVV10.

```
* Integrated atomic properties
# Integrable properties 1 to 4
# Id   cp   ncp   Name  Z   mult     Volume            Pop             Lap          electrons
  1    1    1      O    8   --   8.37450036E+01  9.06209176E+00  1.66349204E-02  7.06734129E+00
  2    2    2      O    8   --   9.04904217E+01  9.30515506E+00 -2.08450227E-02  6.99225453E+00
  3    3    3      O    8   --   9.48272340E+01  9.84063206E+00  1.44576065E-01  7.15953133E+00
  4    4    4      O    8   --   9.61067842E+01  9.85082875E+00  4.50213731E-01  7.16977067E+00
  5    5    5      O    8   --   9.32600402E+01  8.96438410E+00  2.26514787E-01  6.98774589E+00
  6    6    5      O    8   --   9.32600402E+01  8.96438410E+00  2.26514787E-01  6.98774589E+00
  7    7    1      O    8   --   8.37450036E+01  9.06209176E+00  1.66349204E-02  7.06734129E+00
  8    8    6      O    8   --   8.35589056E+01  9.06064400E+00 -1.31727881E+00  7.06519314E+00
  9    9    6      O    8   --   8.35589056E+01  9.06064400E+00 -1.31727881E+00  7.06519314E+00
  10   10   7      O    8   --   8.78421651E+01  9.06967464E+00 -2.52059245E+00  6.85623373E+00
  11   11   2      O    8   --   9.04904217E+01  9.30515506E+00 -2.08450226E-02  6.99225453E+00
  12   12   7      O    8   --   8.78421651E+01  9.06967464E+00 -2.52059245E+00  6.85623373E+00
  13   13   8      V    23  --   5.17722613E+01  1.98073496E+01 -2.15114940E-01  1.08072935E+01
  14   14   8      V    23  --   5.17722613E+01  1.98073496E+01 -2.15114940E-01  1.08072935E+01
  15   15   9      Ta   73  --   6.47906430E+01  6.38972157E+01 -7.95234465E-02  1.00496048E+01
  16   16   9      Ta   73  --   6.47906430E+01  6.38972157E+01 -7.95234465E-02  1.00496048E+01
  17   17   10     Au   79  --   1.23790587E+02  7.27732817E+01  1.76619805E+00  1.84952929E+01
  18   18   11     Au   79  --   1.23670776E+02  7.52860359E+01  1.84661202E+00  1.85143919E+01
  19   19   10     Au   79  --   1.23790587E+02  7.27732817E+01  1.76619805E+00  1.84952929E+01
  20   20   11     Au   79  --   1.23670776E+02  7.52860359E+01  1.84661202E+00  1.85143919E+01
------------------------------------------------------------------------------------------------
  Sum                            1.79677563E+03  5.74143126E+02 -3.78206355E-11  2.00000005E+02
```

critic2 took 2.9 s, reading the grids included, with 16 threads (Intel(R) Xeon(R) Processor).

Then they were found with those settings in the hybrid HSE06.

```
       N       E                     dE             d eps       ncg     rms          rms(c)
DAV:   1    -0.181511705530E+03   -0.18151E+03   -0.44265E+00  3446   0.272E+01    0.925E+01
DAV:   2    -0.181384678709E+03    0.12703E+00   -0.60083E-01  3528   0.112E+01    0.114E+02
DAV:   3    -0.181420903305E+03   -0.36225E-01   -0.20347E-01  3544   0.503E+00    0.120E+02
DAV:   4    -0.181408695571E+03    0.12208E-01   -0.49970E-02  3268   0.300E+00    0.106E+02
DAV:   5    -0.181413025479E+03   -0.43299E-02   -0.19560E-02  3082   0.127E+00    0.906E+01
DAV:   6    -0.181413344660E+03   -0.31918E-03   -0.51503E-03  2120   0.117E+00    0.723E+01
DAV:   7    -0.181414228404E+03   -0.88374E-03   -0.21021E-03  1536   0.570E-01    0.572E+01
DAV:   8    -0.181414763748E+03   -0.53534E-03   -0.13132E-03  1326   0.562E-01    0.444E+01
DAV:   9    -0.181415364974E+03   -0.60123E-03   -0.30554E-03  1882   0.372E-01    0.400E+01
DAV:  10    -0.181415734342E+03   -0.36937E-03   -0.73013E-04  1278   0.381E-01    0.312E+01
DAV:  11    -0.181415953995E+03   -0.21965E-03   -0.43999E-04  1216   0.296E-01    0.241E+01
DAV:  12    -0.181416098425E+03   -0.14443E-03   -0.33788E-04  1166   0.301E-01    0.185E+01
DAV:  13    -0.181416197722E+03   -0.99297E-04   -0.30325E-04  1154   0.268E-01    0.143E+01
DAV:  14    -0.181416266771E+03   -0.69049E-04   -0.27385E-04  1146   0.274E-01
   1 F= -.18141627E+03 E0= -.18141627E+03  d E =-.419838E-11
```

```
* Integrated atomic properties
# Integrable properties 1 to 4
# Id   cp   ncp   Name  Z   mult     Volume            Pop             Lap          electrons
  1    1    1      O    8   --   8.40218717E+01  9.08529928E+00  4.58766795E-02  7.09020431E+00
  2    2    2      O    8   --   9.09039731E+01  9.32710109E+00  3.83898565E-03  7.01419830E+00
  3    3    3      O    8   --   9.50067171E+01  9.86233152E+00  1.61045517E-01  7.18133701E+00
  4    4    4      O    8   --   9.62895086E+01  9.87231335E+00  4.26178190E-01  7.19137196E+00
  5    5    5      O    8   --   9.33405417E+01  8.98405682E+00  2.48697039E-01  7.00669472E+00
  6    6    5      O    8   --   9.33405849E+01  8.98405766E+00  2.48695111E-01  7.00669609E+00
  7    7    1      O    8   --   8.40218980E+01  9.08530097E+00  4.58831426E-02  7.09020559E+00
  8    8    6      O    8   --   8.38382088E+01  9.08383917E+00 -1.29475496E+00  7.08816746E+00
  9    9    6      O    8   --   8.38381747E+01  9.08383932E+00 -1.29475509E+00  7.08816661E+00
  10   10   7      O    8   --   8.80681021E+01  9.08618161E+00 -2.52861894E+00  6.87281562E+00
  11   11   2      O    8   --   9.09040890E+01  9.32710653E+00  3.86123207E-03  7.01420494E+00
  12   12   7      O    8   --   8.80680313E+01  9.08617990E+00 -2.52865140E+00  6.87281307E+00
  13   13   8      V    23  --   5.12714386E+01  1.97354388E+01 -2.28953837E-01  1.07368892E+01
  14   14   8      V    23  --   5.12713333E+01  1.97354279E+01 -2.28958770E-01  1.07368851E+01
  15   15   9      Ta   73  --   6.43971611E+01  6.38493165E+01 -8.12004478E-02  1.00016322E+01
  16   16   9      Ta   73  --   6.43973203E+01  6.38493312E+01 -8.12078603E-02  1.00016470E+01
  17   17   10     Au   79  --   1.23541460E+02  7.27709705E+01  1.71429133E+00  1.84930409E+01
  18   18   11     Au   79  --   1.23356870E+02  7.52817260E+01  1.82726541E+00  1.85099971E+01
  19   19   10     Au   79  --   1.23541516E+02  7.27709706E+01  1.71415138E+00  1.84930409E+01
  20   20   11     Au   79  --   1.23356825E+02  7.52817257E+01  1.82731729E+00  1.85099972E+01
------------------------------------------------------------------------------------------------
  Sum                            1.79677563E+03  5.74142514E+02 -1.03554942E-11  2.00000005E+02
```

The error bar is the root of the sum of the squares of the two changes in each element's mean. It covers the settings and the choice between these two functionals, and not the choice of how to divide space.

| Element | First run (e) | Lighter settings (e) | HSE06 (e) | ± |
| --- | --- | --- | --- | --- |
| Ta | +2.955 | +2.950 | +2.998 | 0.048 |
| V | +2.213 | +2.193 | +2.263 | 0.073 |
| Au | +0.485 | +0.495 | +0.498 | 0.011 |
| O | -1.023 | -1.022 | -1.043 | 0.021 |

Hirshfeld's rule divides space otherwise. It shares the density at each point among the atoms in proportion to their free, neutral densities, and usually gives smaller charges. Here it was applied to the smooth valence density of the first run.

```
* Integrated atomic properties
# Integrable properties 1 to 4
# Id   cp   ncp   Name  Z   mult     Volume            Pop             Lap          electrons
  1    1    1      O    8   --   5.45801867E+01  8.25686929E+00 -2.07401535E+00  6.28594425E+00
  2    2    2      O    8   --   6.12760859E+01  8.26171126E+00 -1.76663425E+00  6.29047452E+00
  3    3    3      O    8   --   5.74840651E+01  8.61278102E+00 -2.35840588E+00  6.27632054E+00
  4    4    4      O    8   --   5.76124133E+01  8.61412845E+00 -2.36521422E+00  6.27787205E+00
  5    5    5      O    8   --   6.03534757E+01  8.21745714E+00 -1.94729917E+00  6.26392100E+00
  6    6    5      O    8   --   6.03534757E+01  8.21745714E+00 -1.94729917E+00  6.26392100E+00
  7    7    1      O    8   --   5.45801867E+01  8.25686929E+00 -2.07401535E+00  6.28594425E+00
  8    8    6      O    8   --   5.47717022E+01  8.29826582E+00 -2.07592237E+00  6.28716139E+00
  9    9    6      O    8   --   5.47717022E+01  8.29826582E+00 -2.07592237E+00  6.28716139E+00
  10   10   7      O    8   --   6.19737342E+01  8.24061947E+00 -1.52318027E+00  6.26798208E+00
  11   11   2      O    8   --   6.12760859E+01  8.26171126E+00 -1.76663425E+00  6.29047452E+00
  12   12   7      O    8   --   6.19737342E+01  8.24061947E+00 -1.52318027E+00  6.26798208E+00
  13   13   8      V    23  --   1.29573326E+02  2.31232001E+01  4.51702979E+00  1.24985882E+01
  14   14   8      V    23  --   1.29573326E+02  2.31232001E+01  4.51702979E+00  1.24985882E+01
  15   15   9      Ta   73  --   1.55616666E+02  7.93592802E+01  6.12938360E+00  1.23147913E+01
  16   16   9      Ta   73  --   1.55616666E+02  7.93592802E+01  6.12938360E+00  1.23147913E+01
  17   17   10     Au   79  --   1.31777068E+02  7.73156045E+01  6.00337536E-01  1.87593172E+01
  18   18   11     Au   79  --   1.30917329E+02  7.30832342E+01  5.02110532E-01  1.87547228E+01
  19   19   10     Au   79  --   1.31777068E+02  7.73156045E+01  6.00337536E-01  1.87593172E+01
  20   20   11     Au   79  --   1.30917329E+02  7.30832342E+01  5.02110532E-01  1.87547228E+01
------------------------------------------------------------------------------------------------
  Sum                            1.79677563E+03  6.05539394E+02  1.28114963E-10  1.99999998E+02
```

critic2 took 10.7 s, reading the grids included, with 16 threads (Intel(R) Xeon(R) Processor).

| Element | Valence | Mean N | Hirshfeld charge (e) | Bader charge (e) |
| --- | --- | --- | --- | --- |
| Ta | 13 | 12.315 | +0.685 | +2.955 |
| V | 13 | 12.499 | +0.501 | +2.213 |
| Au | 19 | 18.757 | +0.243 | +0.485 |
| O | 6 | 6.279 | -0.279 | -1.023 |

The nominal charges are oxidation states that were assumed with the composition, and not calculated, so they need not be this structure's. Against them the mean Bader charges are Ta +2.96 for +5 (59%), V +2.21 for +5 (44%), Au +0.49 for +1 (49%) and O -1.02 for -2 (51%).

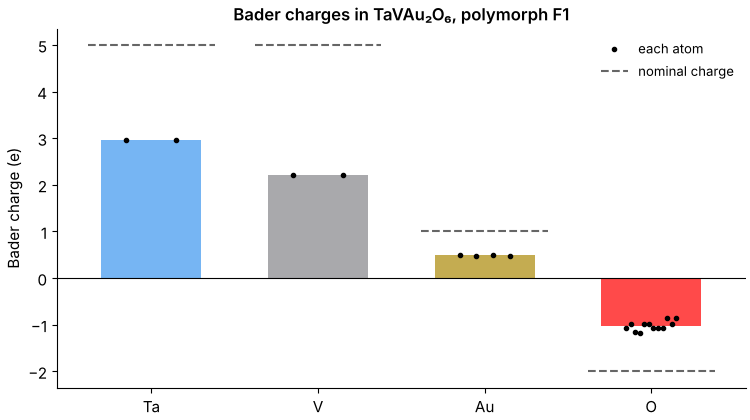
The Bader charge of each atom (dots) and each element's mean (bars), with the assumed nominal charges (dashed).

Neighbours are pairs with no third atom in the sphere that they span, and within 1.2 times either atom's nearest distance, with each distance scaled by the two covalent radii. A contact with under a fifth of the density of the densest one between the same elements is left out, as is one whose line dips twice. Along each pair's straight line the density of all electrons was interpolated, and its least value found. That lies close to the bond critical point of an unbent bond. It is low where closed shells touch, and higher where electrons are shared. Its place divides the distance into two radii.

| Pair | Distance (Å) | In the cell | Least density (e/Å³) | First radius (Å) | Second radius (Å) |
| --- | --- | --- | --- | --- | --- |
| V–O5 | 1.668 | 2 | 1.513 | 0.85 | 0.82 |
| V–O7 | 1.673 | 2 | 1.515 | 0.85 | 0.82 |
| V–O1 | 1.790 | 2 | 1.089 | 0.91 | 0.88 |
| V–O6 | 1.790 | 2 | 1.090 | 0.91 | 0.88 |
| Ta–O2 | 1.820 | 2 | 1.310 | 0.96 | 0.86 |
| Ta–O3 | 1.910 | 2 | 1.042 | 1.01 | 0.90 |
| Ta–O4 | 1.912 | 2 | 1.036 | 1.01 | 0.90 |
| Ta–O1 | 2.123 | 2 | 0.615 | 1.10 | 1.02 |
| Ta–O5 | 2.125 | 2 | 0.612 | 1.10 | 1.02 |
| Ta–O6 | 2.141 | 2 | 0.589 | 1.11 | 1.03 |
| Au1–O2 | 2.012 | 2 | 0.832 | 1.07 | 0.95 |
| Au2–O7 | 2.037 | 2 | 0.788 | 1.10 | 0.94 |
| Au1–O6 | 2.087 | 2 | 0.697 | 1.11 | 0.98 |
| Au2–O1 | 2.088 | 2 | 0.698 | 1.11 | 0.98 |
| Au1–Au2 | 2.887 | 2 | 0.277 | 1.44 | 1.44 |
| Au1–Au2 | 2.915 | 2 | 0.265 | 1.46 | 1.46 |
| Au1–Au1 | 2.945 | 1 | 0.245 | 1.47 | 1.47 |
| Au2–Au2 | 2.983 | 1 | 0.234 | 1.49 | 1.49 |
| Au1–Au2 | 3.011 | 2 | 0.217 | 1.51 | 1.51 |
| Au1–Au2 | 3.027 | 2 | 0.214 | 1.51 | 1.51 |
| Au2–Au2 | 3.079 | 1 | 0.192 | 1.54 | 1.54 |
| Au1–Au1 | 3.084 | 1 | 0.191 | 1.54 | 1.54 |

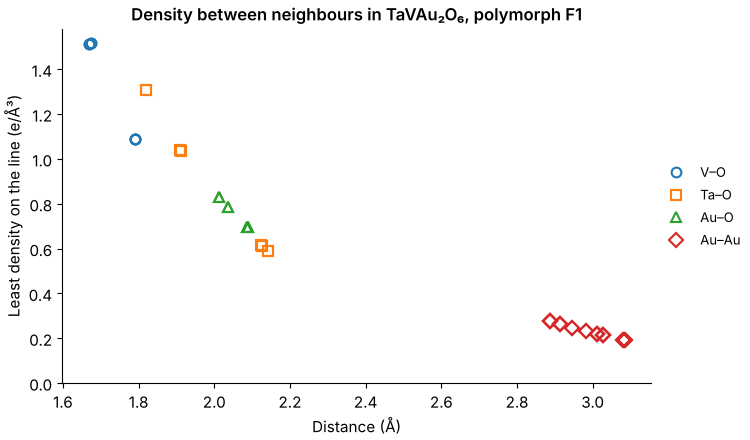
The least electron density on the straight line between each pair of neighbours, against their distance.

This is the density in e/Å³ along the densest contact of each pair of elements, against the share of the way from the first atom to the second.

| Share | V–O, 1.67 Å | Ta–O, 1.82 Å | Au–O, 2.01 Å | Au–Au, 2.89 Å |
| --- | --- | --- | --- | --- |
| 0.15 | 22.6 | 130 | 79.7 | 18.8 |
| 0.20 | 12.7 | 40.5 | 24.2 | 7.96 |
| 0.25 | 9.5 | 15.8 | 12.1 | 3.47 |
| 0.30 | 6.29 | 8.15 | 6.49 | 1.59 |
| 0.35 | 3.91 | 4.64 | 3.43 | 0.799 |
| 0.40 | 2.49 | 2.75 | 1.89 | 0.458 |
| 0.45 | 1.78 | 1.78 | 1.17 | 0.316 |
| 0.50 | 1.52 | 1.38 | 0.879 | 0.277 |
| 0.55 | 1.59 | 1.33 | 0.84 | 0.314 |
| 0.60 | 1.91 | 1.55 | 0.991 | 0.455 |
| 0.65 | 2.48 | 2.03 | 1.35 | 0.796 |
| 0.70 | 3.34 | 2.8 | 1.96 | 1.59 |
| 0.75 | 4.51 | 3.92 | 2.92 | 3.48 |
| 0.80 | 5.94 | 5.38 | 4.31 | 7.99 |
| 0.85 | 8.03 | 7.24 | 6.07 | 18.9 |

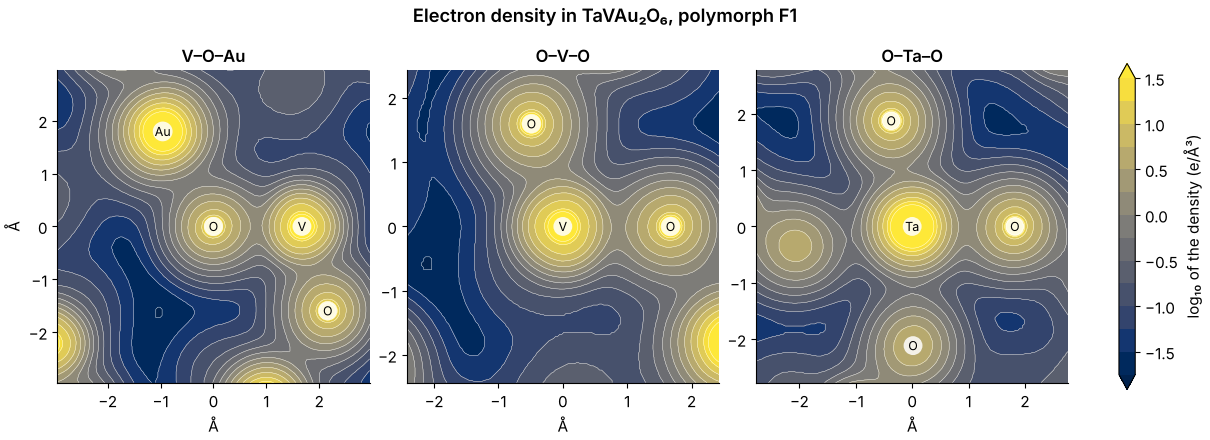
The density of all electrons in planes through V–O–Au, O–V–O and O–Ta–O, with contours a quarter of a decade apart. Atoms within 0.35 Å of a plane are labelled.

The electron localisation function, ELF, is near 1 where electrons pair, 0.5 in a uniform gas, and near 0 between closed shells. It was found from the smooth valence orbitals on a grid of 32×36×54 points, so it is only qualitative near a nucleus, and means nothing inside the cores. These are its values along the same lines.

| Share | V–O | Ta–O | Au–O | Au–Au |
| --- | --- | --- | --- | --- |
| 0.25 | 0.73 | 0.84 | 0.60 | 0.54 |
| 0.30 | 0.70 | 0.81 | 0.53 | 0.45 |
| 0.35 | 0.59 | 0.72 | 0.43 | 0.37 |
| 0.40 | 0.43 | 0.54 | 0.30 | 0.29 |
| 0.45 | 0.32 | 0.34 | 0.20 | 0.22 |
| 0.50 | 0.32 | 0.26 | 0.18 | 0.18 |
| 0.55 | 0.46 | 0.35 | 0.30 | 0.21 |
| 0.60 | 0.65 | 0.56 | 0.53 | 0.28 |
| 0.65 | 0.78 | 0.74 | 0.73 | 0.37 |
| 0.70 | 0.81 | 0.80 | 0.82 | 0.45 |
| 0.75 | 0.77 | 0.78 | 0.81 | 0.54 |

| Pair | Mean ELF where the density is least |
| --- | --- |
| V–O | 0.32 |
| Ta–O | 0.25 |
| Au–O | 0.23 |
| Au–Au | 0.16 |

Its maxima above 0.6 that lie over 0.45 Å from every nucleus mark bonding pairs, lone pairs, or the closed outer shell of an anion or a cation. One this close to a heavy atom can lie inside its core. In a void with almost no density the function is unreliable. Those over 0.5 Å beyond the nearest atom's covalent radius aren't listed. This is the highest beside each site.

| Nearest site | ELF | Fractional position | Distance (Å) | Next nearest | Its distance (Å) |
| --- | --- | --- | --- | --- | --- |
| O7 | 0.88 | 0.656 0.861 0.241 | 0.57 | V | 2.09 |
| Ta | 0.87 | 0.500 0.722 0.611 | 0.55 | O2 | 1.61 |
| O5 | 0.86 | 0.062 0.750 0.519 | 0.61 | V | 1.89 |
| O6 | 0.86 | 0.750 0.528 0.722 | 0.59 | Ta | 1.56 |
| O2 | 0.86 | 0.250 0.639 0.759 | 0.59 | Ta | 2.12 |
| O1 | 0.86 | 0.250 0.139 0.278 | 0.60 | Ta | 1.54 |
| O4 | 0.84 | 0.438 0.528 0.556 | 0.61 | Ta | 1.63 |
| O3 | 0.84 | 0.438 0.944 0.556 | 0.61 | Ta | 1.62 |
| V | 0.82 | 0.094 0.778 0.333 | 0.47 | O5 | 1.53 |
| Au1 | 0.65 | 0.219 0.583 0.963 | 0.53 | O2 | 1.72 |
| Au2 | 0.64 | 0.188 0.139 0.056 | 0.49 | O1 | 1.72 |

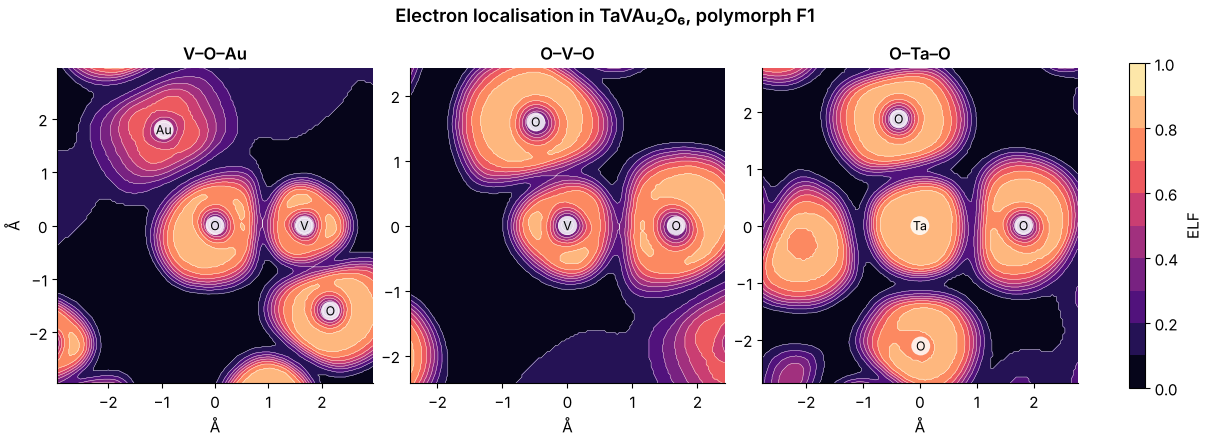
The electron localisation function of the valence electrons in planes through V–O–Au, O–V–O and O–Ta–O. Atoms within 0.35 Å of a plane are labelled, and values inside their cores mean nothing. Any specks or ragged edges where the density is low are numerical noise.

VASP averages an electron's electrostatic energy in the smooth density over a small sphere round each nucleus. Between atoms of one element, a lower energy tends to bind the core electrons more tightly. It isn't a core level, which also feels exchange and correlation, and the true shape of the atom's own shells inside its sphere. So calculated core levels can split by more or less. These are VASP's values in eV, with the atoms in order of atomic number.

```
 average (electrostatic) potential at core
       1-119.7257       2-119.0086       3-119.0795       4-119.0731       5-119.3950
       6-119.3950       7-119.7257       8-119.7245       9-119.7245      10-119.6026
      11-119.0086      12-119.6026      13-103.0202      14-103.0202      15 -96.2229
      16 -96.2229      17 -94.2485      18 -94.2472      19 -94.2485      20 -94.2472
```

| Site | Energy at the core (eV) | Below the element's mean (eV) | Madelung potential of the Bader charges (V) | Of the nominal charges (V) |
| --- | --- | --- | --- | --- |
| Ta | -96.223 | 0.00 | -30.01 | -52.91 |
| V | -103.020 | 0.00 | -24.65 | -53.16 |
| Au1 | -94.249 | 0.00 | -5.68 | -10.99 |
| Au2 | -94.247 | 0.00 | -4.89 | -9.65 |
| O1 | -119.726 | +0.30 | +13.94 | +27.31 |
| O2 | -119.009 | -0.41 | +11.48 | +21.12 |
| O3 | -119.079 | -0.34 | +15.87 | +25.88 |
| O4 | -119.073 | -0.35 | +15.97 | +25.95 |
| O5 | -119.395 | -0.03 | +13.25 | +27.33 |
| O6 | -119.725 | +0.30 | +13.83 | +27.09 |
| O7 | -119.603 | +0.18 | +10.47 | +24.88 |

The Madelung potentials are Ewald sums over point charges at the other nuclei. A higher one binds electrons more tightly, but it leaves out the atom's own charge and the shapes of its neighbours, so it need not follow small shifts. Their energy, E = ½ Σ qV, is -11.50 eV per atom with the Bader charges and -42.92 with the nominal ones.

## Thermal expansion and heat capacity of polymorph F1

The phonons here are calculated in the learned interatomic potential that was used for the structure search.

A harmonic crystal doesn't expand. A real one does because its frequencies change with strain, so that straining it can lower the phonons' free energy at the cost of some elastic energy. Two routes are taken. The first expands to first order about the static structure, which gives every direction. The second finds the least of the free energy over several volumes, which also gives the bulk modulus against temperature, but it keeps the static shape of the cell at each volume. Neither includes the change of frequency that the phonons' own amplitudes bring.

Polymorph F1's values are those of ordering F1-1 (P-1, 20 atoms) alone. It stands for 100% of the weight at 300 K, which is its own and that of any other orderings that weren't calculated and are assigned to it. It is periodic, so disorder among the sites isn't included.

### Polymorph F1

The ordering (P-1, 20 atoms) was taken from DFT and relaxed again in the learned potential, since phonons need a structure at rest in the forces that are used. Its volume went from 13.313 to 13.244 Å³ per atom, a change of −0.5%, and the furthest that an atom moved within the cell was 0.022 Å. The conventional cell is then a = 5.291, b = 5.790 and c = 8.790 Å, with α = 80.7°, β = 85.6° and γ = 89.9°.

The force constants come from moving each of the 20 atoms of the primitive cell by ±0.02 Å along three axes, in a supercell of 2680 atoms. On a mesh of 12×10×6 wave vectors, which avoids Γ, the frequencies reach 30.50 THz and average 10.50 THz. The lowest is 0.28 THz, so none is imaginary.

The mesh's modes are spread as follows, per atom of the crystal. Each mode is divided among the elements by their shares of its kinetic energy.

| Frequency (THz) | All | O | V | Ta | Au |
| --- | --- | --- | --- | --- | --- |
| 0.00 to 1.02 | 0.0140 | 0.0018 | 0.0010 | 0.0037 | 0.0076 |
| 1.02 to 2.03 | 0.1879 | 0.0157 | 0.0061 | 0.0328 | 0.1333 |
| 2.03 to 3.05 | 0.3557 | 0.0270 | 0.0101 | 0.0599 | 0.2586 |
| 3.05 to 4.07 | 0.2068 | 0.0203 | 0.0064 | 0.0411 | 0.1389 |
| 4.07 to 5.08 | 0.1499 | 0.0678 | 0.0372 | 0.0267 | 0.0182 |
| 5.08 to 6.10 | 0.1719 | 0.1038 | 0.0381 | 0.0219 | 0.0081 |
| 6.10 to 7.12 | 0.2239 | 0.1386 | 0.0329 | 0.0456 | 0.0068 |
| 7.12 to 8.13 | 0.1961 | 0.1309 | 0.0312 | 0.0268 | 0.0071 |
| 8.13 to 9.15 | 0.1764 | 0.1522 | 0.0088 | 0.0130 | 0.0024 |
| 9.15 to 10.17 | 0.1267 | 0.1054 | 0.0138 | 0.0060 | 0.0014 |
| 10.17 to 11.19 | 0.1688 | 0.1481 | 0.0133 | 0.0045 | 0.0028 |
| 11.19 to 12.20 | 0.1219 | 0.1058 | 0.0028 | 0.0098 | 0.0035 |
| 13.22 to 14.24 | 0.0775 | 0.0731 | 0.0029 | 0.0004 | 0.0011 |
| 14.24 to 15.25 | 0.0225 | 0.0209 | 0.0011 | 0.0001 | 0.0005 |
| 15.25 to 16.27 | 0.1810 | 0.1702 | 0.0020 | 0.0007 | 0.0082 |
| 16.27 to 17.29 | 0.0190 | 0.0176 | 0.0005 | 0.0002 | 0.0008 |
| 18.30 to 19.32 | 0.0172 | 0.0156 | 0.0014 | 0.0002 | 0.0000 |
| 19.32 to 20.34 | 0.1042 | 0.0816 | 0.0217 | 0.0008 | 0.0001 |
| 20.34 to 21.35 | 0.0776 | 0.0636 | 0.0137 | 0.0003 | 0.0001 |
| 21.35 to 22.37 | 0.0108 | 0.0093 | 0.0015 | 0.0001 | 0.0000 |
| 22.37 to 23.39 | 0.0411 | 0.0368 | 0.0033 | 0.0010 | 0.0001 |
| 23.39 to 24.40 | 0.0490 | 0.0446 | 0.0022 | 0.0021 | 0.0001 |
| 24.40 to 25.42 | 0.0874 | 0.0657 | 0.0211 | 0.0004 | 0.0001 |
| 25.42 to 26.44 | 0.1085 | 0.0908 | 0.0171 | 0.0004 | 0.0001 |
| 26.44 to 27.45 | 0.0042 | 0.0036 | 0.0005 | 0.0001 | 0.0000 |
| 27.45 to 28.47 | 0.0169 | 0.0144 | 0.0022 | 0.0003 | 0.0000 |
| 28.47 to 29.49 | 0.0685 | 0.0614 | 0.0059 | 0.0010 | 0.0001 |
| 29.49 to 30.51 | 0.0146 | 0.0133 | 0.0011 | 0.0001 | 0.0000 |

#### Heat capacity and entropy

With x = hν/kT, a mode adds k·x²eˣ/(eˣ − 1)² to the heat capacity, k[x/(eˣ − 1) − ln(1 − e⁻ˣ)] to the entropy, and hν/2 + kT ln(1 − e⁻ˣ) to the free energy. These are averaged over the mesh, and given per atom. The mean square frequency is 171.90 THz², which corresponds to a Debye temperature of (h/k)·√(5⟨ν²⟩/3) = 812 K.

| T (K) | Free energy (meV) | Energy (meV) | Entropy (k) | Cv (k) | Cv (J/(g K)) |
| --- | --- | --- | --- | --- | --- |
| 0 | 65.12 | 65.12 | 0.0000 | 0.0000 | 0.0000 |
| 30 | 65.05 | 65.32 | 0.1050 | 0.2578 | 0.0297 |
| 40 | 64.92 | 65.61 | 0.2007 | 0.4136 | 0.0476 |
| 50 | 64.70 | 66.03 | 0.3089 | 0.5604 | 0.0646 |
| 75 | 63.72 | 67.61 | 0.6004 | 0.8913 | 0.1027 |
| 100 | 62.11 | 69.84 | 0.8965 | 1.1726 | 0.1351 |
| 125 | 59.87 | 72.62 | 1.1841 | 1.4069 | 0.1621 |
| 150 | 57.02 | 75.87 | 1.4584 | 1.6022 | 0.1846 |
| 200 | 49.63 | 83.47 | 1.9636 | 1.9081 | 0.2198 |
| 250 | 40.18 | 92.20 | 2.4149 | 2.1349 | 0.2459 |
| 300 | 28.88 | 101.79 | 2.8200 | 2.3060 | 0.2656 |
| 350 | 15.93 | 112.01 | 3.1857 | 2.4362 | 0.2806 |
| 400 | 1.48 | 122.74 | 3.5178 | 2.5360 | 0.2921 |
| 450 | −14.34 | 133.84 | 3.8212 | 2.6134 | 0.3010 |
| 500 | −31.41 | 145.23 | 4.0998 | 2.6740 | 0.3080 |
| 600 | −68.93 | 168.68 | 4.5956 | 2.7608 | 0.3180 |
| 700 | −110.43 | 192.73 | 5.0257 | 2.8180 | 0.3246 |
| 800 | −155.40 | 217.19 | 5.4047 | 2.8574 | 0.3291 |
| 900 | −203.46 | 241.94 | 5.7430 | 2.8854 | 0.3324 |
| 1000 | −254.29 | 266.90 | 6.0481 | 2.9061 | 0.3347 |

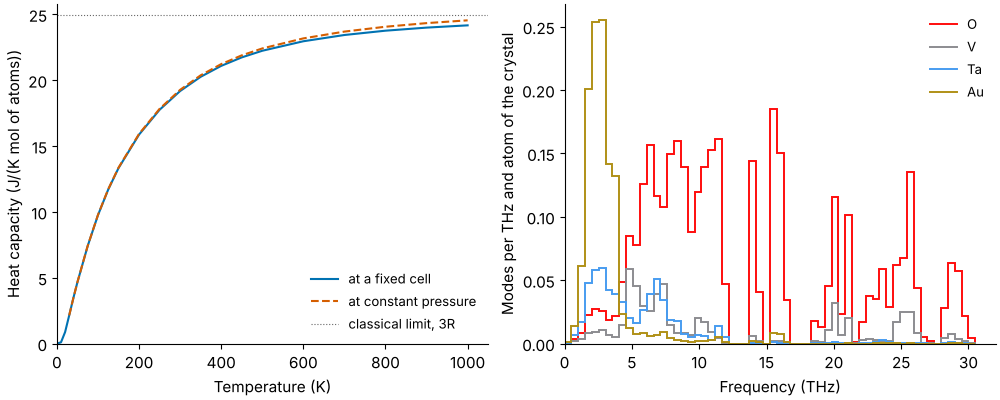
The lattice's heat capacity in F1 (left), and the density of the phonons from which it comes, divided among the elements by their shares of each mode's kinetic energy (right).

#### Stiffness

The cell was strained by ±0.6% in each of the six Voigt directions, with shears as engineering strains, and its atoms were relaxed each time. x, y and z are the Cartesian axes in which the conventional cell's unit vectors are a = (1.000, 0.000, 0.000), b = (0.002, 1.000, 0.000), c = (0.077, 0.162, 0.984). Stresses are in GPa, and positive in tension.

| Strain | xx | yy | zz | yz | xz | xy | Energy (meV/atom) | Largest shift (Å) |
| --- | --- | --- | --- | --- | --- | --- | --- | --- |
| +xx | 0.451 | 0.321 | 0.286 | 0.013 | −0.014 | −0.004 | 0.113 | 0.014 |
| −xx | −0.486 | −0.341 | −0.300 | −0.013 | 0.013 | 0.005 | 0.119 | 0.014 |
| +yy | 0.323 | 1.215 | 0.543 | 0.008 | 0.005 | −0.001 | 0.303 | 0.011 |
| −yy | −0.338 | −1.260 | −0.558 | −0.008 | −0.006 | 0.002 | 0.311 | 0.011 |
| +zz | 0.284 | 0.537 | 1.851 | 0.000 | −0.065 | −0.022 | 0.461 | 0.020 |
| −zz | −0.302 | −0.565 | −1.888 | 0.001 | 0.070 | 0.022 | 0.467 | 0.020 |
| +yz | 0.013 | 0.008 | 0.002 | 0.180 | 0.002 | 0.028 | 0.045 | 0.009 |
| −yz | −0.013 | −0.008 | 0.003 | −0.181 | −0.002 | −0.028 | 0.045 | 0.009 |
| +xz | −0.014 | 0.005 | −0.066 | 0.001 | 0.188 | 0.017 | 0.047 | 0.010 |
| −xz | 0.013 | −0.006 | 0.070 | −0.002 | −0.189 | −0.017 | 0.047 | 0.010 |
| +xy | −0.007 | −0.003 | −0.022 | 0.028 | 0.017 | 0.301 | 0.075 | 0.007 |
| −xy | 0.001 | −0.001 | 0.021 | −0.028 | −0.017 | −0.301 | 0.075 | 0.007 |

Each column of the stiffness is the difference between two such stresses over 0.012. So C₁₁ = (0.451 − (−0.486))/0.012 = 78.1 GPa. Making the matrix symmetric and giving it the relaxed structure's symmetry changes no entry by more than 0.1 GPa.

| C (GPa) | xx | yy | zz | yz | xz | xy |
| --- | --- | --- | --- | --- | --- | --- |
| xx | 78.1 | 55.1 | 48.8 | 2.2 | −2.3 | −0.7 |
| yy | 55.1 | 206.2 | 91.8 | 1.3 | 0.9 | −0.2 |
| zz | 48.8 | 91.8 | 311.5 | −0.1 | −11.3 | −3.6 |
| yz | 2.2 | 1.3 | −0.1 | 30.1 | 0.3 | 4.6 |
| xz | −2.3 | 0.9 | −11.3 | 0.3 | 31.5 | 2.8 |
| xy | −0.7 | −0.2 | −3.6 | 4.6 | 2.8 | 50.2 |

Its least eigenvalue is 29.0 GPa, so it resists every strain. Its inverse is the compliance S, and one over the sum of S's upper left nine entries is the static bulk modulus under even pressure, 73.1 GPa.

#### Grüneisen parameters

The force constants were calculated again in each of the twelve strained cells. A mode with eigenvector e and angular frequency ω then has γᵢ = −⟨e|∂D/∂εᵢ|e⟩/(2ω²) = −∂ln ω/∂εᵢ, where D is the dynamical matrix, and its volume parameter is the mean of γ along x, y and z. The optical modes at Γ are these. Modes within 0.005 THz share their mean. No separate long-range electric term is added to the phonons, so the splitting of longitudinal from transverse optical modes is missing at Γ and rough near it.

| Mode | THz | Mostly | γ xx | γ yy | γ zz | γ volume |
| --- | --- | --- | --- | --- | --- | --- |
| 4 | 1.73 | Au 96% | 7.24 | 1.54 | 2.49 | 3.76 |
| 5 | 1.96 | Au 58% | 0.81 | −0.35 | 0.18 | 0.22 |
| 6 | 2.08 | Au 65% | 1.53 | 0.45 | 1.09 | 1.02 |
| 7 | 2.29 | Au 72% | 2.41 | 0.23 | 0.20 | 0.95 |
| 8 | 2.47 | Au 97% | 2.06 | 0.05 | −0.55 | 0.52 |
| 9 | 2.62 | Au 80% | 0.21 | −0.06 | 0.55 | 0.24 |
| 10 | 2.85 | Au 61% | 0.12 | −0.56 | 0.03 | −0.14 |
| 11 | 2.90 | Au 53% | 0.10 | −0.23 | 0.30 | 0.06 |
| 12 | 3.11 | Au 56% | 2.06 | 0.67 | −0.48 | 0.75 |
| 13 | 3.41 | Au 63% | 2.12 | 0.75 | −0.20 | 0.89 |
| 14 | 3.74 | Au 95% | 0.77 | 5.54 | 0.26 | 2.19 |
| 15 | 3.80 | Au 98% | 0.68 | 4.95 | −0.03 | 1.86 |
| 16 | 3.94 | O 80% | 1.27 | −3.07 | −2.56 | −1.45 |
| 17 | 4.46 | O 56% | 0.18 | 0.27 | 0.30 | 0.25 |
| 18 | 4.80 | Ta 53% | −0.15 | −0.65 | −0.83 | −0.55 |
| 19 | 5.10 | O 43% | 0.26 | −0.12 | −0.69 | −0.18 |
| 20 | 5.35 | O 64% | 0.40 | 0.12 | 0.29 | 0.27 |
| 21 | 5.48 | V 45% | 0.29 | 0.25 | −0.06 | 0.16 |
| 22 | 5.86 | O 88% | 0.75 | −1.22 | 0.09 | −0.13 |
| 23 | 5.87 | O 86% | 0.53 | −0.96 | −0.03 | −0.15 |
| 24 | 6.49 | Ta 57% | 0.03 | 0.56 | 0.58 | 0.39 |
| 25 | 6.50 | O 88% | 0.09 | −1.04 | 0.57 | −0.13 |
| 26 | 6.97 | O 55% | −0.16 | 0.12 | 1.19 | 0.38 |
| 27 | 7.11 | Ta 72% | 0.60 | 1.47 | 1.29 | 1.12 |
| 28 | 7.31 | V 38% | 0.16 | 1.56 | 1.36 | 1.02 |
| 29 | 7.85 | O 70% | 0.35 | −0.48 | 0.32 | 0.06 |
| 30 | 7.88 | O 82% | 0.55 | 0.91 | 0.07 | 0.51 |
| 31 | 8.04 | O 97% | 0.51 | 0.82 | −1.08 | 0.08 |
| 32 | 8.50 | O 88% | −0.10 | 0.32 | −0.94 | −0.24 |
| 33 | 8.88 | O 86% | 0.17 | 0.95 | −0.61 | 0.17 |
| 34 | 9.57 | O 87% | −0.13 | 0.67 | −0.34 | 0.07 |
| 35 | 9.69 | O 72% | −0.08 | −1.20 | −0.63 | −0.64 |
| 36 | 10.09 | O 96% | 0.35 | 0.13 | −0.22 | 0.09 |
| 37 | 10.49 | O 73% | 0.43 | 0.06 | 0.22 | 0.24 |
| 38 | 10.60 | O 95% | 0.07 | 0.32 | −0.15 | 0.08 |
| 39 | 10.85 | O 93% | 0.96 | 0.40 | 1.34 | 0.90 |
| 40 | 11.07 | O 88% | 0.76 | 0.40 | 1.89 | 1.01 |
| 41 | 11.46 | O 87% | 0.90 | 0.28 | 1.28 | 0.82 |
| 42 | 11.58 | O 93% | 0.66 | 0.32 | 1.04 | 0.67 |
| 43 | 14.07 | O 95% | −0.10 | 0.05 | 2.43 | 0.79 |
| 44 | 14.38 | O 91% | 0.03 | 0.28 | 2.64 | 0.98 |
| 45 | 15.39 | O 95% | 0.61 | 0.80 | 3.81 | 1.74 |
| 46 | 15.79 | O 95% | 0.46 | 0.58 | 3.27 | 1.44 |
| 47 | 16.08 | O 93% | 0.16 | 0.77 | 2.25 | 1.06 |
| 48 | 16.30 | O 96% | 0.38 | 0.61 | 2.41 | 1.13 |
| 49 | 18.35 | O 90% | 0.77 | 1.76 | 2.25 | 1.59 |
| 50 | 19.88 | O 70% | 0.44 | 0.85 | 0.79 | 0.69 |
| 51 | 20.11 | O 77% | 0.54 | 1.25 | 1.11 | 0.97 |
| 52 | 20.82 | O 84% | 0.18 | 1.37 | 0.72 | 0.76 |
| 53 | 21.97 | O 84% | 0.24 | 1.22 | 0.55 | 0.67 |
| 54 | 23.43 | O 93% | 0.06 | 0.52 | 1.66 | 0.75 |
| 55 | 24.55 | O 81% | −0.01 | 0.35 | 1.26 | 0.54 |
| 56 | 25.01 | O 70% | −0.03 | 0.32 | 0.56 | 0.28 |
| 57 | 25.69 | O 84% | −0.05 | 0.09 | 0.36 | 0.13 |
| 58 | 25.84 | O 90% | −0.03 | 0.39 | 0.72 | 0.36 |
| 59 | 28.46 | O 83% | 0.04 | 0.30 | 0.81 | 0.38 |
| 60 | 29.68 | O 93% | 0.18 | 0.80 | 1.01 | 0.66 |

Over the whole mesh, with the branches numbered by frequency at each wave vector:

| Branch | Range (THz) | Mean γ | Its standard deviation | Heat capacity at 300 K (k) | Mostly |
| --- | --- | --- | --- | --- | --- |
| 1 | 0.28 to 1.79 | 1.32 | 1.00 | 0.996 | Au 70% |
| 2 | 0.37 to 1.93 | 1.23 | 0.87 | 0.995 | Au 70% |
| 3 | 0.61 to 2.04 | 1.40 | 0.95 | 0.993 | Au 71% |
| 4 | 1.46 to 2.29 | 1.32 | 0.86 | 0.992 | Au 72% |
| 5 | 1.63 to 2.52 | 1.04 | 0.72 | 0.991 | Au 66% |
| 6 | 1.81 to 2.62 | 1.17 | 0.54 | 0.989 | Au 74% |
| 7 | 2.18 to 2.66 | 0.96 | 0.62 | 0.988 | Au 73% |
| 8 | 2.32 to 2.79 | 0.75 | 0.51 | 0.986 | Au 75% |
| 9 | 2.45 to 2.89 | 0.81 | 0.51 | 0.985 | Au 71% |
| 10 | 2.55 to 2.99 | 0.93 | 0.64 | 0.983 | Au 74% |
| 11 | 2.74 to 3.15 | 0.92 | 0.71 | 0.982 | Au 73% |
| 12 | 2.87 to 3.35 | 1.13 | 0.67 | 0.979 | Au 62% |
| 13 | 3.09 to 3.81 | 0.90 | 0.89 | 0.975 | Au 66% |
| 14 | 3.23 to 3.86 | 1.66 | 0.55 | 0.973 | Au 87% |
| 15 | 3.48 to 3.96 | 0.67 | 1.05 | 0.971 | Au 64% |
| 16 | 3.74 to 4.42 | −0.62 | 0.29 | 0.964 | Ta 35% |
| 17 | 4.24 to 4.89 | −0.10 | 0.47 | 0.956 | O 47% |
| 18 | 4.44 to 5.17 | −0.02 | 0.40 | 0.951 | O 50% |
| 19 | 4.80 to 5.89 | 0.30 | 0.28 | 0.943 | O 55% |
| 20 | 5.12 to 6.08 | 0.27 | 0.25 | 0.938 | O 55% |
| 21 | 5.29 to 6.16 | 0.19 | 0.28 | 0.932 | O 55% |
| 22 | 5.47 to 6.36 | 0.28 | 0.29 | 0.926 | O 73% |
| 23 | 5.90 to 6.69 | 0.14 | 0.35 | 0.920 | O 73% |
| 24 | 6.15 to 6.80 | 0.21 | 0.32 | 0.915 | O 74% |
| 25 | 6.40 to 7.03 | 0.37 | 0.24 | 0.909 | O 53% |
| 26 | 6.60 to 7.18 | 0.36 | 0.26 | 0.903 | O 54% |
| 27 | 6.93 to 7.43 | 0.54 | 0.29 | 0.897 | O 51% |
| 28 | 7.23 to 7.60 | 0.53 | 0.22 | 0.890 | O 50% |
| 29 | 7.46 to 8.06 | 0.10 | 0.15 | 0.882 | O 81% |
| 30 | 7.72 to 8.19 | 0.15 | 0.20 | 0.875 | O 77% |
| 31 | 7.94 to 8.42 | 0.18 | 0.24 | 0.867 | O 86% |
| 32 | 8.20 to 8.73 | −0.05 | 0.17 | 0.859 | O 83% |
| 33 | 8.54 to 9.19 | 0.00 | 0.13 | 0.850 | O 87% |
| 34 | 8.71 to 9.53 | 0.00 | 0.14 | 0.841 | O 89% |
| 35 | 9.26 to 9.84 | 0.02 | 0.19 | 0.826 | O 83% |
| 36 | 9.54 to 10.31 | −0.05 | 0.14 | 0.813 | O 83% |
| 37 | 9.96 to 10.59 | 0.03 | 0.21 | 0.803 | O 83% |
| 38 | 10.26 to 10.83 | 0.28 | 0.38 | 0.793 | O 84% |
| 39 | 10.72 to 11.17 | 0.54 | 0.23 | 0.779 | O 92% |
| 40 | 10.98 to 11.39 | 0.63 | 0.21 | 0.771 | O 91% |
| 41 | 11.29 to 11.63 | 0.89 | 0.09 | 0.761 | O 86% |
| 42 | 11.52 to 12.03 | 0.78 | 0.10 | 0.752 | O 86% |
| 43 | 13.91 to 14.16 | 0.83 | 0.05 | 0.669 | O 95% |
| 44 | 14.11 to 14.42 | 0.91 | 0.04 | 0.660 | O 93% |
| 45 | 15.26 to 15.59 | 1.65 | 0.08 | 0.617 | O 94% |
| 46 | 15.41 to 15.78 | 1.68 | 0.08 | 0.611 | O 95% |
| 47 | 15.92 to 16.41 | 0.95 | 0.06 | 0.595 | O 94% |
| 48 | 16.02 to 16.67 | 1.09 | 0.05 | 0.587 | O 93% |
| 49 | 18.46 to 19.95 | 1.20 | 0.25 | 0.474 | O 85% |
| 50 | 19.79 to 20.05 | 0.93 | 0.18 | 0.457 | O 77% |
| 51 | 20.10 to 21.05 | 0.75 | 0.14 | 0.437 | O 77% |
| 52 | 20.85 to 21.50 | 0.67 | 0.06 | 0.416 | O 84% |
| 53 | 21.94 to 23.48 | 0.76 | 0.07 | 0.368 | O 89% |
| 54 | 23.29 to 24.21 | 0.73 | 0.03 | 0.338 | O 91% |
| 55 | 24.47 to 25.09 | 0.52 | 0.03 | 0.311 | O 77% |
| 56 | 24.98 to 25.65 | 0.31 | 0.11 | 0.297 | O 74% |
| 57 | 25.58 to 26.01 | 0.19 | 0.05 | 0.285 | O 84% |
| 58 | 25.70 to 27.37 | 0.34 | 0.06 | 0.278 | O 85% |
| 59 | 28.24 to 29.01 | 0.43 | 0.06 | 0.221 | O 86% |
| 60 | 28.83 to 30.50 | 0.63 | 0.04 | 0.205 | O 92% |

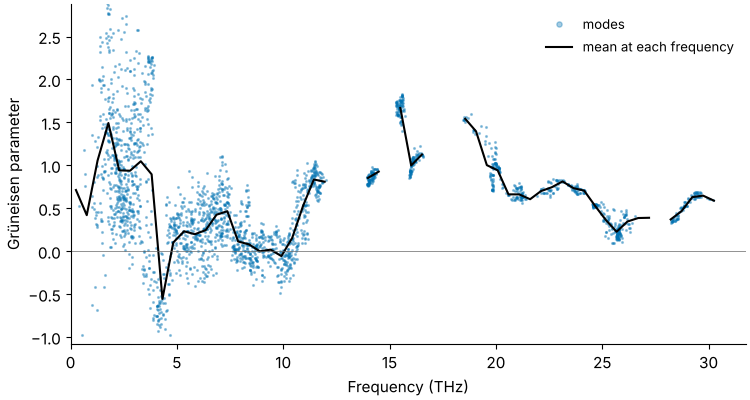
The volume Grüneisen parameters of 2,500 modes of F1 picked at random from the mesh, of which 19 lie outside the plot. A positive one softens as the crystal swells. Modes with a negative one hold 16.6% of the heat capacity at 300 K.

#### Expansion to first order

Warming at a fixed cell builds up a thermal pressure, positive in compression, whose slope with temperature is Σ c·γᵢ/V over the modes, where c is a mode's heat capacity. Letting the cell yield turns that into α = S·Σ c·γ/V. At 300 K, Cv = 2.3060 k per atom and V = 13.244 Å³ per atom, so Cv/V = 2.4041 MPa/K.

| Direction | γ, weighted by heat capacity | Thermal pressure's slope (MPa/K) | α (10⁻⁶/K) |
| --- | --- | --- | --- |
| xx | 0.711 | 1.708 | 20.45 |
| yy | 0.666 | 1.600 | 2.57 |
| zz | 0.449 | 1.079 | −0.56 |
| yz | −0.015 | −0.035 | −2.72 |
| xz | −0.038 | −0.092 | −1.68 |
| xy | −0.017 | −0.042 | −0.21 |

The first three add up to a volume coefficient of 22.5×10⁻⁶/K, and the shears are engineering strains. The tensor's principal values are −1.1, 3.1, 20.5×10⁻⁶/K. Zero-point motion alone swells the static cell by 0.41% in volume. The heat capacity at constant pressure adds T·V·α·C·α, which is 0.0111 k per atom at 300 K.

| T (K) | γ = αBV/Cv | α along a (10⁻⁶/K) | along b | along c | α volume | Volume over the static one (%) | Cp (J/(K mol of atoms)) |
| --- | --- | --- | --- | --- | --- | --- | --- |
| 30 | 1.616 | 6.71 | 0.07 | −0.94 | 5.94 | 0.418 | 2.144 |
| 40 | 1.467 | 9.55 | 0.40 | −1.43 | 8.66 | 0.425 | 3.441 |
| 50 | 1.337 | 11.63 | 0.74 | −1.84 | 10.69 | 0.435 | 4.664 |
| 75 | 1.096 | 14.85 | 1.39 | −2.49 | 13.93 | 0.466 | 7.421 |
| 100 | 0.952 | 16.70 | 1.75 | −2.74 | 15.91 | 0.504 | 9.768 |
| 125 | 0.865 | 17.91 | 1.94 | −2.72 | 17.36 | 0.545 | 11.724 |
| 150 | 0.810 | 18.73 | 2.05 | −2.53 | 18.52 | 0.590 | 13.356 |
| 200 | 0.745 | 19.71 | 2.23 | −1.97 | 20.28 | 0.687 | 15.918 |
| 250 | 0.707 | 20.20 | 2.40 | −1.40 | 21.54 | 0.792 | 17.823 |
| 300 | 0.683 | 20.45 | 2.57 | −0.92 | 22.46 | 0.902 | 19.266 |
| 350 | 0.666 | 20.58 | 2.71 | −0.54 | 23.13 | 1.016 | 20.369 |
| 400 | 0.653 | 20.65 | 2.84 | −0.24 | 23.63 | 1.133 | 21.220 |
| 450 | 0.644 | 20.69 | 2.93 | 0.00 | 24.01 | 1.252 | 21.884 |
| 500 | 0.637 | 20.71 | 3.02 | 0.18 | 24.30 | 1.373 | 22.409 |
| 600 | 0.628 | 20.73 | 3.14 | 0.45 | 24.71 | 1.618 | 23.172 |
| 700 | 0.621 | 20.74 | 3.22 | 0.62 | 24.98 | 1.867 | 23.689 |
| 800 | 0.617 | 20.74 | 3.28 | 0.74 | 25.16 | 2.118 | 24.057 |
| 900 | 0.614 | 20.73 | 3.32 | 0.83 | 25.29 | 2.370 | 24.332 |
| 1000 | 0.612 | 20.73 | 3.35 | 0.89 | 25.38 | 2.623 | 24.544 |

Under 30 K the mesh is too coarse for the few modes that count.

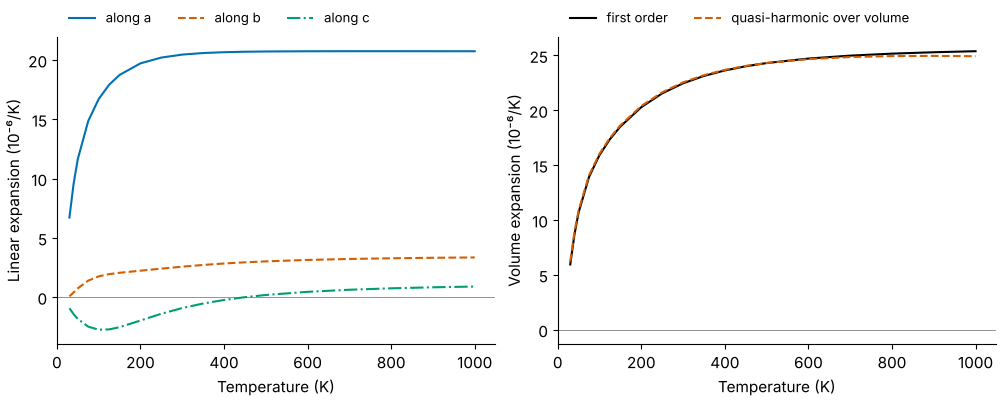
The coefficients of thermal expansion of F1, along the conventional cell's axes to first order (left) and of its volume (right). The quasi-harmonic curve ends where its least free energy leaves the volumes in the fit, or at 1,000 K.

#### The quasi-harmonic approximation over volume

At each of these volumes the cell's shape and the atoms were relaxed in the static potential, and the phonons were calculated again. Energies are in meV per atom, the static one being measured from the static minimum.

| Change (%) | Volume (Å³/atom) | Static energy | Static pressure (GPa) | Lowest mode (THz) | Mean (THz) | Phonons' free energy at 0 K | 300 K | 600 K | 900 K | In the fit |
| --- | --- | --- | --- | --- | --- | --- | --- | --- | --- | --- |
| −3.5 | 12.780 | 4.16 | 3.036 | 0.28 | 10.656 | 66.10 | 30.91 | −65.33 | −198.19 | yes |
| −2.0 | 12.979 | 1.29 | 1.615 | 0.28 | 10.583 | 65.65 | 30.01 | −66.93 | −200.53 | yes |
| −1.0 | 13.111 | 0.31 | 0.770 | 0.28 | 10.539 | 65.38 | 29.44 | −67.93 | −202.00 | yes |
| 0.0 | 13.244 | 0.00 | 0.001 | 0.27 | 10.498 | 65.12 | 28.88 | −68.93 | −203.46 | yes |
| 1.0 | 13.376 | 0.29 | −0.693 | 0.27 | 10.459 | 64.88 | 28.35 | −69.89 | −204.86 | yes |
| 2.0 | 13.508 | 1.12 | −1.311 | 0.26 | 10.423 | 64.66 | 27.84 | −70.80 | −206.20 | yes |
| 3.5 | 13.707 | 3.26 | −2.101 | 0.26 | 10.375 | 64.36 | 27.12 | −72.12 | −208.14 | yes |
| 5.0 | 13.906 | 6.27 | −2.733 | 0.25 | 10.333 | 64.10 | 26.48 | −73.29 | −209.86 | yes |
| 7.0 | 14.171 | 11.35 | −3.378 | 0.24 | 10.286 | 63.81 | 25.74 | −74.65 | −211.86 | yes |
| 9.5 | 14.502 | 19.02 | −4.062 | 0.24 | 10.231 | 63.47 | 25.04 | −75.91 | −213.71 | yes |

The static energy is fitted by a third-order Birch–Murnaghan curve, which gives the calculated pressures within 0.09 GPa, and the phonons' free energy by a parabola, which misses it at 300 K by at most 0.029 meV per atom. Their sum F is least at the equilibrium volume. There B = V·∂²F/∂V², α = (∂s/∂V)/B with s the entropy, and Cp = Cv + T·V·B·α².

| T (K) | Volume (Å³/atom) | B (GPa) | α volume (10⁻⁶/K) | The same to first order | Cp (J/(K mol of atoms)) |
| --- | --- | --- | --- | --- | --- |
| 0 | 13.2961 | 71.5 | 0.0 | 0.0 | 0.000 |
| 50 | 13.2991 | 71.3 | 10.9 | 10.7 | 4.685 |
| 75 | 13.3034 | 71.2 | 14.1 | 13.9 | 7.437 |
| 100 | 13.3081 | 71.1 | 16.0 | 15.9 | 9.782 |
| 125 | 13.3137 | 70.9 | 17.5 | 17.4 | 11.737 |
| 150 | 13.3198 | 70.7 | 18.6 | 18.5 | 13.370 |
| 200 | 13.3331 | 70.4 | 20.4 | 20.3 | 15.933 |
| 250 | 13.3469 | 70.0 | 21.6 | 21.5 | 17.839 |
| 300 | 13.3619 | 69.6 | 22.5 | 22.5 | 19.281 |
| 350 | 13.3770 | 69.2 | 23.2 | 23.1 | 20.382 |
| 400 | 13.3929 | 68.8 | 23.7 | 23.6 | 21.231 |
| 450 | 13.4089 | 68.4 | 24.0 | 24.0 | 21.892 |
| 500 | 13.4248 | 68.0 | 24.3 | 24.3 | 22.414 |
| 600 | 13.4579 | 67.2 | 24.7 | 24.7 | 23.170 |
| 700 | 13.4915 | 66.5 | 24.8 | 25.0 | 23.678 |
| 800 | 13.5251 | 65.7 | 24.9 | 25.2 | 24.037 |
| 900 | 13.5586 | 65.1 | 25.0 | 25.3 | 24.301 |
| 1000 | 13.5926 | 64.4 | 24.9 | 25.4 | 24.501 |

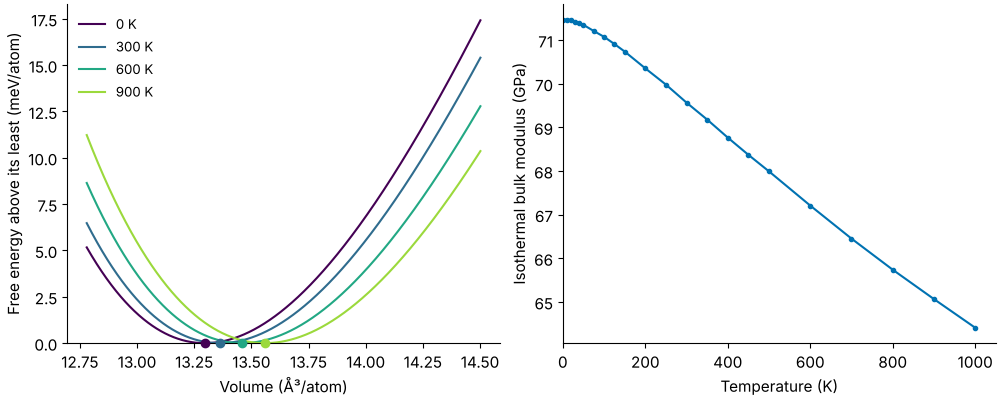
The fitted quasi-harmonic free energy of F1 against volume, each curve measured from its own lowest value, with a dot on each minimum that lies inside the range (left). The bulk modulus is the curvature at the minimum (right).

#### Error bars

The first-order calculation was repeated with a supercell of 1300 atoms, a mesh of 8×8×6 and strains of ±1.0%. Its lowest mode is 0.22 THz. At 300 K the two runs give the following.

| Run | α along a (10⁻⁶/K) | along b | along c | α volume | γ = αBV/Cv | Static B (GPa) | Cp (J/(K mol of atoms)) | Entropy (J/(K mol of atoms)) |
| --- | --- | --- | --- | --- | --- | --- | --- | --- |
| Main | 20.45 | 2.57 | −0.92 | 22.46 | 0.68 | 73.09 | 19.27 | 23.45 |
| Repeated | 20.52 | 2.63 | −0.94 | 22.55 | 0.69 | 73.17 | 19.27 | 23.45 |

The fit over volume was repeated without an outer volume.

| Fit | B (GPa) | α volume (10⁻⁶/K) |
| --- | --- | --- |
| All volumes | 69.57 | 22.54 |
| Without the smallest | 70.05 | 22.85 |
| Without the largest | 69.23 | 22.65 |

| Value | Source | Arithmetic | Change |
| --- | --- | --- | --- |
| Volume expansion, first order (10⁻⁶/K) | supercell, mesh and strain | 22.55 − 22.46 | 0.09 |
| Volume expansion, first order (10⁻⁶/K) | the two theories | 22.54 − 22.46 | 0.08 |
| Volume expansion, quasi-harmonic over volume (10⁻⁶/K) | the two theories | 22.46 − 22.54 | −0.08 |
| Volume expansion, quasi-harmonic over volume (10⁻⁶/K) | the fit's range | 22.85 − 22.54 | 0.31 |
| Grüneisen parameter, αBV/Cv | supercell, mesh and strain | 0.69 − 0.68 | 0.01 |
| Grüneisen parameter, αBV/Cv | the two theories | 0.08 × 0.0304, which is BV/Cv in 10⁶ K | 0.00 |
| Cp (J/(K mol of atoms)) | supercell, mesh and strain | 19.27 − 19.27 | 0.00 |
| Cp (J/(K mol of atoms)) | the expansion's bar | 2 × 0.12/24.66 × 0.09, which is Cp − Cv; 24.66 is the sum of the principal expansions without their signs | 0.00 |
| Vibrational entropy (J/(K mol of atoms)) | supercell, mesh and strain | 23.45 − 23.45 | 0.00 |
| Static bulk modulus (GPa) | supercell, mesh and strain | 73.17 − 73.09 | 0.08 |
| Bulk modulus, quasi-harmonic over volume (GPa) | the fit's range | 70.05 − 69.57 | 0.48 |

A value's bar is the root of the sum of the squares of its changes, and at least one in the last place that is printed.

### The polymorph's values

| At 300 K | Value | Error bar | The bar covers |
| --- | --- | --- | --- |
| Volume expansion, first order (10⁻⁶/K) | 22.5 | ±0.1 | supercell, mesh and strain; the two theories |
| Volume expansion, quasi-harmonic over volume (10⁻⁶/K) | 22.5 | ±0.3 | the two theories; the fit's range |
| Grüneisen parameter, αBV/Cv | 0.68 | ±0.01 | supercell, mesh and strain; the two theories |
| Cp (J/(K mol of atoms)) | 19.27 | ±0.01 | supercell, mesh and strain; the expansion's bar |
| Vibrational entropy (J/(K mol of atoms)) | 23.45 | ±0.01 | supercell, mesh and strain |
| Static bulk modulus (GPa) | 73.1 | ±0.1 | supercell, mesh and strain |
| Bulk modulus, quasi-harmonic over volume (GPa) | 69.6 | ±0.5 | the fit's range |
| Cp (J/(g K)) | 0.267 | ±0.001 | supercell, mesh and strain; the expansion's bar |
| Debye temperature of the hot limit, from the mean square frequency (K) | 812 | not calculated | nothing |

The linear expansion of F1 at 300 K, to first order and in 10⁻⁶/K, is:

| Run | Along a | Along b | Along c | Least principal value | Middle | Greatest |
| --- | --- | --- | --- | --- | --- | --- |
| Main | 20.4 | 2.6 | −0.9 | −1.1 | 3.1 | 20.5 |
| Repeated with other settings | 20.5 | 2.6 | −0.9 | −1.1 | 3.1 | 20.6 |

No bar covers anharmonicity beyond the quasi-harmonic level or the functional's error. No separate long-range electric term is added to the phonons, so the splitting of longitudinal from transverse optical modes is missing at Γ and rough near it. Values above room temperature assume that the phase survives.

## Thermal conductivity of the lattice of polymorph F1

The phonons here are calculated in the learned interatomic potential that was used for the structure search.

Phonons carry heat in two ways. Each mode travels as a particle until it is scattered, which gives κ = Σ c·v·v·τ/V from its heat capacity c, group velocity v and lifetime τ. Where branches lie closer together than their widths, heat also passes between them like a wave. That second part, the coherence, comes from the terms of the Green–Kubo formula that join two different branches at one wave vector, each weighted by a Lorentzian of their difference in frequency with the sum of their widths. It is negligible in simple crystals, but its share grows with temperature, and it can dominate in large or soft cells. Both need the modes' widths, and so the cubic part of the energy.

Polymorph F1's values are those of ordering F1-1 (P-1, 20 atoms) alone. It stands for 100% of the weight at 300 K, which is its own and that of any other orderings that weren't calculated and are assigned to it. It is periodic, so disorder among the sites isn't included.

### Polymorph F1

The structure (20 atoms in the primitive cell) is at rest in the potential, and its harmonic constants come from a supercell of 2680 atoms.

#### How anharmonic it is

Six supercells were drawn at each temperature from the harmonic phonons' own distribution of displacements, with zero-point motion and without modes under 0.3 THz. The measure is the rms of the force that the harmonic constants miss, over the rms of the whole force. The test's supercell is smaller than the phonons', and has harmonic constants of its own. Perturbation theory is taken here to be rough where that passes 0.4.

| T (K) | All atoms | O | V | Ta | Au |
| --- | --- | --- | --- | --- | --- |
| 100 | 0.168 | 0.161 | 0.169 | 0.198 | 0.165 |
| 300 | 0.207 | 0.201 | 0.185 | 0.232 | 0.242 |
| 600 | 0.262 | 0.257 | 0.238 | 0.287 | 0.293 |

#### Third-order force constants

Each atom of the primitive cell was moved by ±0.03 Å along each axis, together with each atom within 5.44 Å of it, in a supercell of 140 atoms. That took 38,304 supercells. From the force F on a third atom, Φ = −[F(+,+) − F(+,−) − F(−,+) + F(−,−)]/(4h²), where h is the step. The constants were kept for the 28,652 ordered sets of three atoms, the first in the primitive cell, that all lie within that range of one another. They should not depend on the order of the three, and averaging over the orders changed them by 0.30%. They should also sum to zero over any one atom, since moving the whole crystal costs nothing. The cut-off breaks that rule slightly, and restoring it changed them by 1.40%.

#### Widths

A mode decays into two others, or merges with one, at a rate given by the golden rule, and its width is that rate over 2π. The sum runs over a mesh of 320 wave vectors, of which 162 are distinct, with tetrahedra for the conservation of energy. Natural isotopes add a width that doesn't depend on temperature. Widths here are full widths in THz, and a lifetime is τ = 1/(2π × width). These are the optical modes at Γ. The rule fails for a mode that is wider than its frequency, and overstates the isotopes' width in a flat branch. No separate long-range electric term is added to the phonons, so the splitting of longitudinal from transverse optical modes is missing at Γ and rough near it.

| Mode | THz | Width at 100 K | 300 K | 600 K | From isotopes | Lifetime at 300 K (ps) |
| --- | --- | --- | --- | --- | --- | --- |
| 4 | 1.73 | 0.0048 | 0.0164 | 0.0334 | 0.0000 | 9.70 |
| 5 | 1.96 | 0.0025 | 0.0109 | 0.0233 | 0.0000 | 14.6 |
| 6 | 2.08 | 0.0033 | 0.0132 | 0.0275 | 0.0000 | 12.1 |
| 7 | 2.29 | 0.0040 | 0.0172 | 0.0362 | 0.0000 | 9.24 |
| 8 | 2.47 | 0.0039 | 0.0134 | 0.0274 | 0.0000 | 11.9 |
| 9 | 2.62 | 0.0026 | 0.0128 | 0.0280 | 0.0000 | 12.4 |
| 10 | 2.85 | 0.0023 | 0.0102 | 0.0216 | 0.0000 | 15.7 |
| 11 | 2.90 | 0.0034 | 0.0152 | 0.0322 | 0.0000 | 10.5 |
| 12 | 3.11 | 0.0098 | 0.0368 | 0.0773 | 0.0000 | 4.33 |
| 13 | 3.41 | 0.0125 | 0.0454 | 0.0943 | 0.0000 | 3.51 |
| 14 | 3.74 | 0.0199 | 0.0590 | 0.1185 | 0.0000 | 2.70 |
| 15 | 3.80 | 0.0176 | 0.0516 | 0.1032 | 0.0000 | 3.09 |
| 16 | 3.94 | 0.0174 | 0.0774 | 0.1650 | 0.0000 | 2.05 |
| 17 | 4.46 | 0.0146 | 0.0673 | 0.1467 | 0.0000 | 2.36 |
| 18 | 4.80 | 0.0131 | 0.0583 | 0.1252 | 0.0000 | 2.73 |
| 19 | 5.10 | 0.0111 | 0.0520 | 0.1148 | 0.0001 | 3.06 |
| 20 | 5.35 | 0.0251 | 0.1087 | 0.2337 | 0.0001 | 1.46 |
| 21 | 5.48 | 0.0094 | 0.0409 | 0.0880 | 0.0000 | 3.88 |
| 22 | 5.86 | 0.0156 | 0.0743 | 0.1616 | 0.0003 | 2.13 |
| 23 | 5.87 | 0.0133 | 0.0602 | 0.1304 | 0.0003 | 2.63 |
| 24 | 6.49 | 0.0185 | 0.0639 | 0.1326 | 0.0001 | 2.49 |
| 25 | 6.50 | 0.0185 | 0.0736 | 0.1557 | 0.0004 | 2.15 |
| 26 | 6.97 | 0.0190 | 0.0680 | 0.1436 | 0.0002 | 2.33 |
| 27 | 7.11 | 0.0177 | 0.0693 | 0.1539 | 0.0001 | 2.30 |
| 28 | 7.31 | 0.0229 | 0.0834 | 0.1776 | 0.0000 | 1.91 |
| 29 | 7.85 | 0.0677 | 0.2268 | 0.4656 | 0.0002 | 0.701 |
| 30 | 7.88 | 0.0258 | 0.1014 | 0.2168 | 0.0006 | 1.56 |
| 31 | 8.04 | 0.0254 | 0.0840 | 0.1742 | 0.0005 | 1.88 |
| 32 | 8.50 | 0.0296 | 0.0948 | 0.1955 | 0.0009 | 1.66 |
| 33 | 8.88 | 0.0320 | 0.0993 | 0.2053 | 0.0011 | 1.59 |
| 34 | 9.57 | 0.0288 | 0.0898 | 0.1871 | 0.0003 | 1.77 |
| 35 | 9.69 | 0.0512 | 0.1470 | 0.3035 | 0.0008 | 1.08 |
| 36 | 10.09 | 0.0275 | 0.0810 | 0.1665 | 0.0007 | 1.95 |
| 37 | 10.49 | 0.0593 | 0.1981 | 0.4181 | 0.0005 | 0.801 |
| 38 | 10.60 | 0.0431 | 0.1230 | 0.2533 | 0.0012 | 1.28 |
| 39 | 10.85 | 0.0629 | 0.1820 | 0.3904 | 0.0007 | 0.871 |
| 40 | 11.07 | 0.0736 | 0.2348 | 0.5225 | 0.0027 | 0.670 |
| 41 | 11.46 | 0.0734 | 0.2117 | 0.4532 | 0.0053 | 0.733 |
| 42 | 11.58 | 0.0535 | 0.1808 | 0.4170 | 0.0021 | 0.870 |
| 43 | 14.07 | 0.1247 | 0.4266 | 0.9557 | 0.0074 | 0.367 |
| 44 | 14.38 | 0.1351 | 0.3801 | 0.8300 | 0.0038 | 0.415 |
| 45 | 15.39 | 0.1332 | 0.2693 | 0.5172 | 0.0158 | 0.558 |
| 46 | 15.79 | 0.1241 | 0.2581 | 0.4979 | 0.0000 | 0.617 |
| 47 | 16.08 | 0.1178 | 0.2718 | 0.5347 | 0.0139 | 0.557 |
| 48 | 16.30 | 0.0955 | 0.1984 | 0.3814 | 0.0039 | 0.787 |
| 49 | 18.35 | 0.1110 | 0.3293 | 0.6962 | 0.0001 | 0.483 |
| 50 | 19.88 | 0.1053 | 0.2142 | 0.4144 | 0.0083 | 0.715 |
| 51 | 20.11 | 0.0581 | 0.1464 | 0.2968 | 0.0014 | 1.08 |
| 52 | 20.82 | 0.0880 | 0.1879 | 0.3661 | 0.0024 | 0.836 |
| 53 | 21.97 | 0.1313 | 0.2409 | 0.4441 | 0.0008 | 0.658 |
| 54 | 23.43 | 0.1982 | 0.4100 | 0.7927 | 0.0038 | 0.385 |
| 55 | 24.55 | 0.0676 | 0.1124 | 0.2016 | 0.0086 | 1.32 |
| 56 | 25.01 | 0.4227 | 0.5724 | 0.9555 | 0.0039 | 0.276 |
| 57 | 25.69 | 0.4331 | 0.5771 | 0.9551 | 0.0441 | 0.256 |
| 58 | 25.84 | 0.1754 | 0.2784 | 0.4858 | 0.0176 | 0.538 |
| 59 | 28.46 | 0.0859 | 0.1386 | 0.2402 | 0.0129 | 1.05 |
| 60 | 29.68 | 0.3814 | 0.5743 | 0.9698 | 0.0038 | 0.275 |

Over the whole mesh at 300 K, with the branches numbered by frequency and the means weighted by heat capacity:

| Branch | Mean THz | Heat capacity (kJ/(m³ K)) | Mean speed (km/s) | Mean width (THz) | Particle conductivity (mW/(m K)) |
| --- | --- | --- | --- | --- | --- |
| 1 | 1.33 | 51.8 | 1.255 | 0.0166 | 855.7 |
| 2 | 1.50 | 51.7 | 1.354 | 0.0132 | 1050.4 |
| 3 | 1.77 | 51.6 | 1.076 | 0.0143 | 839.1 |
| 4 | 1.95 | 51.7 | 0.843 | 0.0142 | 225.5 |
| 5 | 2.09 | 51.6 | 0.881 | 0.0132 | 245.7 |
| 6 | 2.24 | 51.6 | 0.720 | 0.0130 | 151.7 |
| 7 | 2.38 | 51.5 | 0.694 | 0.0122 | 155.2 |
| 8 | 2.53 | 51.4 | 0.620 | 0.0130 | 97.9 |
| 9 | 2.65 | 51.3 | 0.651 | 0.0147 | 101.6 |
| 10 | 2.81 | 51.3 | 0.626 | 0.0166 | 83.0 |
| 11 | 2.93 | 51.2 | 0.586 | 0.0206 | 63.5 |
| 12 | 3.12 | 51.1 | 0.663 | 0.0269 | 66.9 |
| 13 | 3.44 | 50.8 | 0.831 | 0.0359 | 68.2 |
| 14 | 3.57 | 50.7 | 0.699 | 0.0443 | 39.0 |
| 15 | 3.75 | 50.6 | 0.540 | 0.0524 | 19.0 |
| 16 | 4.13 | 50.3 | 0.860 | 0.0523 | 47.8 |
| 17 | 4.61 | 49.8 | 0.884 | 0.0604 | 42.9 |
| 18 | 4.86 | 49.6 | 0.856 | 0.0598 | 40.2 |
| 19 | 5.26 | 49.2 | 1.090 | 0.0634 | 65.1 |
| 20 | 5.50 | 48.9 | 1.063 | 0.0650 | 56.2 |
| 21 | 5.75 | 48.6 | 0.973 | 0.0657 | 44.8 |
| 22 | 6.02 | 48.3 | 0.946 | 0.0668 | 40.7 |
| 23 | 6.28 | 47.9 | 0.876 | 0.0648 | 38.0 |
| 24 | 6.49 | 47.7 | 0.718 | 0.0651 | 24.0 |
| 25 | 6.71 | 47.4 | 0.812 | 0.0624 | 33.2 |
| 26 | 6.95 | 47.1 | 0.746 | 0.0744 | 23.7 |
| 27 | 7.18 | 46.8 | 0.699 | 0.0826 | 17.4 |
| 28 | 7.42 | 46.4 | 0.620 | 0.0950 | 12.6 |
| 29 | 7.71 | 46.0 | 0.696 | 0.0920 | 15.1 |
| 30 | 7.95 | 45.6 | 0.727 | 0.1208 | 16.7 |
| 31 | 8.23 | 45.2 | 0.619 | 0.0995 | 12.0 |
| 32 | 8.49 | 44.8 | 0.793 | 0.1002 | 19.5 |
| 33 | 8.80 | 44.3 | 0.865 | 0.1081 | 21.0 |
| 34 | 9.10 | 43.8 | 0.904 | 0.0998 | 23.5 |
| 35 | 9.55 | 43.1 | 0.622 | 0.1155 | 10.2 |
| 36 | 9.96 | 42.4 | 0.790 | 0.1246 | 13.4 |
| 37 | 10.26 | 41.9 | 0.739 | 0.1366 | 10.7 |
| 38 | 10.55 | 41.3 | 0.692 | 0.1389 | 9.5 |
| 39 | 10.96 | 40.6 | 0.484 | 0.1974 | 3.6 |
| 40 | 11.18 | 40.2 | 0.480 | 0.2040 | 2.9 |
| 41 | 11.47 | 39.7 | 0.423 | 0.2223 | 2.1 |
| 42 | 11.72 | 39.2 | 0.466 | 0.2034 | 2.5 |
| 43 | 14.01 | 34.9 | 0.248 | 0.4307 | 0.3 |
| 44 | 14.24 | 34.4 | 0.321 | 0.3746 | 0.6 |
| 45 | 15.40 | 32.2 | 0.361 | 0.2543 | 1.1 |
| 46 | 15.56 | 31.9 | 0.385 | 0.2729 | 1.1 |
| 47 | 16.00 | 31.0 | 0.326 | 0.3253 | 1.0 |
| 48 | 16.23 | 30.6 | 0.657 | 0.3358 | 3.1 |
| 49 | 19.39 | 24.7 | 1.674 | 0.2939 | 20.9 |
| 50 | 19.91 | 23.8 | 0.302 | 0.2196 | 0.7 |
| 51 | 20.51 | 22.8 | 1.153 | 0.1780 | 15.1 |
| 52 | 21.17 | 21.7 | 0.680 | 0.2127 | 5.0 |
| 53 | 22.70 | 19.2 | 1.508 | 0.3796 | 7.8 |
| 54 | 23.77 | 17.6 | 1.150 | 0.3177 | 5.2 |
| 55 | 24.74 | 16.2 | 0.587 | 0.3105 | 1.3 |
| 56 | 25.29 | 15.5 | 0.807 | 1.0223 | 0.7 |
| 57 | 25.74 | 14.9 | 0.459 | 0.4826 | 0.6 |
| 58 | 26.04 | 14.5 | 1.145 | 0.2580 | 8.5 |
| 59 | 28.56 | 11.5 | 0.721 | 0.2304 | 1.6 |
| 60 | 29.36 | 10.7 | 1.132 | 0.4155 | 2.3 |

The heat capacity comes to 2.40 MJ/(m³ K), and the last column to 4.79 W/(m K). The mean mode moves at 0.76 km/s and has a width of 0.12 THz, against a mean spacing between branches of 30.50/60 = 0.51 THz. Weighted by the particle conductivity, the median speed is 1.86 km/s, the median lifetime 17 ps and the median mean free path 29 nm.

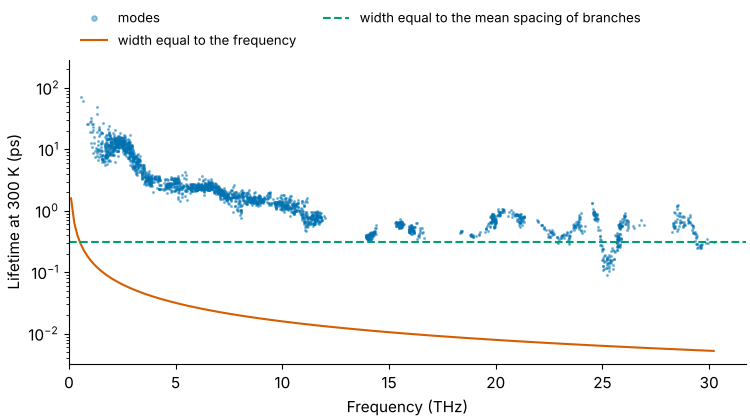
The lifetimes at 300 K of 2,500 modes of F1, picked at random from the mesh's distinct wave vectors. Modes below the dashed line overlap their neighbours, as do some above it where branches crowd. Below the solid line a mode would hardly oscillate, and none of those drawn lies there.

#### The conductivity

Conductivities are in W/(m K). x, y and z are the Cartesian axes in which the conventional cell's unit vectors are a = (1.000, 0.000, 0.000), b = (0.002, 1.000, 0.000), c = (0.077, 0.162, 0.984).

| T (K) | xx | yy | zz | yz | xz | xy | Mean as particles | Mean between branches | Mean in total | Width ÷ frequency, capped at 100%, mean by heat capacity |
| --- | --- | --- | --- | --- | --- | --- | --- | --- | --- | --- |
| 50 | 22.540 | 46.492 | 64.673 | −1.645 | −3.128 | 1.342 | 44.558 | 0.010 | 44.568 | 0.1% |
| 100 | 8.834 | 19.351 | 22.985 | −0.621 | −0.947 | 0.396 | 17.005 | 0.051 | 17.056 | 0.3% |
| 150 | 5.491 | 12.277 | 13.524 | −0.371 | −0.495 | 0.205 | 10.330 | 0.101 | 10.431 | 0.5% |
| 200 | 4.024 | 9.089 | 9.602 | −0.264 | −0.324 | 0.134 | 7.425 | 0.147 | 7.572 | 0.7% |
| 300 | 2.693 | 6.142 | 6.199 | −0.169 | −0.189 | 0.079 | 4.788 | 0.223 | 5.011 | 1.2% |
| 400 | 2.078 | 4.747 | 4.679 | −0.125 | −0.131 | 0.058 | 3.554 | 0.281 | 3.835 | 1.7% |
| 500 | 1.724 | 3.928 | 3.819 | −0.099 | −0.099 | 0.046 | 2.832 | 0.325 | 3.157 | 2.1% |
| 600 | 1.494 | 3.387 | 3.267 | −0.082 | −0.077 | 0.040 | 2.356 | 0.360 | 2.716 | 2.6% |
| 750 | 1.271 | 2.850 | 2.732 | −0.065 | −0.056 | 0.033 | 1.883 | 0.401 | 2.284 | 3.3% |
| 900 | 1.127 | 2.494 | 2.385 | −0.054 | −0.043 | 0.030 | 1.569 | 0.433 | 2.002 | 3.9% |

At 300 K the principal values are 2.68, 6.00 and 6.35, and the terms between branches give 4% of the mean. From 300 to 600 K the mean goes as T to the power −0.88, where particles with a classical heat capacity would give −1. The value at 50 K hangs on few modes, and is the least sure.

With the heat capacity C, the mean conductivity gives the diffusivity κ/C, which sets how fast a change of temperature spreads, and the effusivity √(κC), which sets how much heat a surface takes up.

| T (K) | κ (W/(m K)) | C (MJ/(m³ K)) | Diffusivity (mm²/s) | Effusivity (W √s/(m² K)) |
| --- | --- | --- | --- | --- |
| 100 | 17.1 | 1.22 | 14.0 | 4570 |
| 300 | 5.01 | 2.40 | 2.09 | 3470 |
| 600 | 2.72 | 2.88 | 0.944 | 2800 |

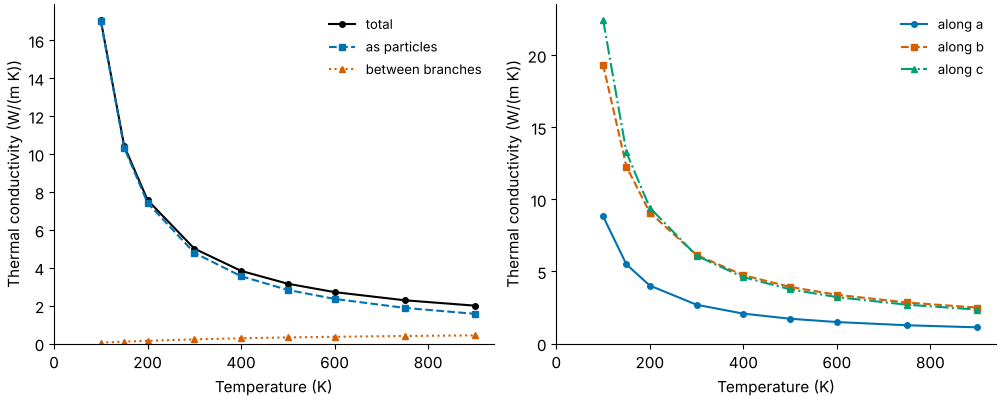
The lattice's thermal conductivity of F1, from the first run (on a mesh, with Lorentzian lines), as the mean over directions with its two parts (left), and in total along the conventional cell's axes (right).

#### Which phonons carry it

| Frequency (THz) | Particle conductivity at 300 K (mW/(m K)) |
| --- | --- |
| 0.00 to 1.53 | 2333.4 |
| 1.53 to 3.06 | 1550.9 |
| 3.06 to 4.59 | 247.1 |
| 4.59 to 6.12 | 265.6 |
| 6.12 to 7.65 | 157.3 |
| 7.65 to 9.19 | 93.8 |
| 9.19 to 10.72 | 51.4 |
| 10.72 to 12.25 | 11.7 |
| 12.25 to 13.78 | 0.0 |
| 13.78 to 15.31 | 0.9 |
| 15.31 to 16.84 | 6.3 |
| 16.84 to 18.37 | 0.0 |
| 18.37 to 19.90 | 21.2 |
| 19.90 to 21.43 | 20.4 |
| 21.43 to 22.96 | 5.7 |
| 22.96 to 24.49 | 7.4 |
| 24.49 to 26.02 | 3.9 |
| 26.02 to 27.56 | 7.2 |
| 27.56 to 29.09 | 2.1 |
| 29.09 to 30.62 | 1.8 |

| Mean free path up to (nm) | Share of the particle conductivity |
| --- | --- |
| 0.48 | 0.4% |
| 0.96 | 1.4% |
| 1.9 | 5.3% |
| 3.9 | 13.1% |
| 7.7 | 23.3% |
| 15 | 36.2% |
| 31 | 51.2% |
| 62 | 66.0% |
| 124 | 79.0% |
| 247 | 91.0% |

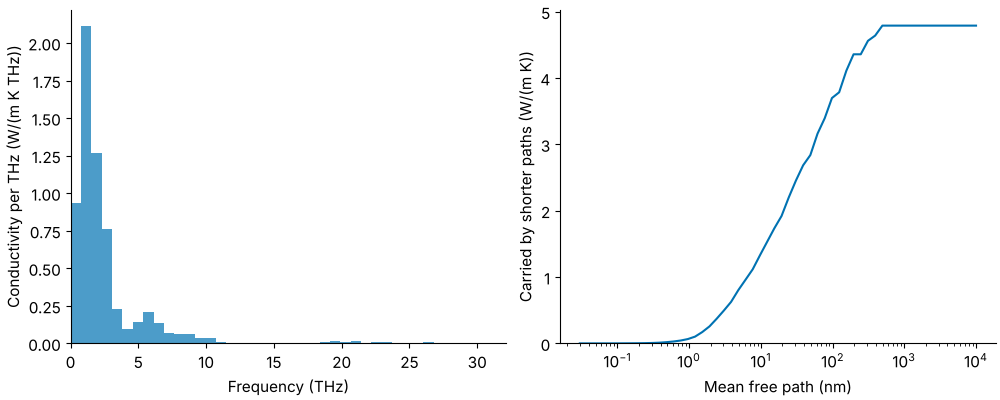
Which phonons of F1 carry the particle part of the conductivity at 300 K, by frequency (left) and accumulated over mean free path (right). Half of it comes from under 1.6 THz, and half from paths shorter than 29 nm.

Walls a distance L apart add a rate of about v/L to each mode. This is the mean conductivity with them, taking the terms between branches as unchanged, beside that of an isotopically pure crystal.

| T (K) | Large crystal | L = 10 nm | L = 30 nm | L = 100 nm | L = 1,000 nm | No isotopes |
| --- | --- | --- | --- | --- | --- | --- |
| 100 | 17.1 | 2.10 | 4.16 | 7.35 | 13.7 | 17.1 |
| 300 | 5.01 | 1.82 | 2.66 | 3.59 | 4.72 | 5.02 |
| 600 | 2.72 | 1.45 | 1.87 | 2.27 | 2.64 | 2.72 |

#### Convergence

At 300 K, as means over directions in W/(m K):

| Run | Wave vectors | Range of the constants (Å) | As particles | Between branches | Total |
| --- | --- | --- | --- | --- | --- |
| Main | 320 | 5.44 | 4.788 | 0.223 | 5.011 |
| Coarser mesh | 144 | 5.44 | 4.088 | 0.245 | 4.333 |
| Coarser mesh and shorter range | 144 | 4.47 | 3.618 | 0.255 | 3.873 |

The runs' differences give an error bar on the mean at 300 K. Where the finer mesh gives more, what a mesh misses is taken to go as its spacing.

| Source | Arithmetic | Change (W/(m K)) |
| --- | --- | --- |
| Mesh, carried on to an endless one | (5.011 − 4.333)/(∛(320/144) − 1) | 2.223 |
| Range of the constants | 3.873 − 4.333 | −0.460 |

The root of the sum of their squares is 2.270 W/(m K).

A finite mesh misses the longest sound waves, and relaxation times treat collisions that keep the crystal momentum as if they resisted the flow. Both tend to make the value too low, and leaving out four-phonon scattering and defects makes it too high.

### The polymorph's values

At 300 K the mean is 5.0 ± 2.3 W/(m K). That bar is the mean's alone, and covers the mesh and the range of the third-order constants, but those constants weren't tested against DFT for F1. It doesn't cover the harmonic supercell's size, four-phonon scattering, the shift of frequencies with temperature or defects, which may matter more.

At 300 K F1 conducts 2.69, 6.14 and 6.10 W/(m K) along its conventional axes a, b and c. Half of its particle part comes from mean free paths under 29 nm, and grains of 30 nm would bring the mean down to 2.66 W/(m K).

In F1 a coarser mesh changes the value at 300 K by −14%, so it isn't converged to better than that. No separate long-range electric term is added to the phonons, so the splitting of longitudinal from transverse optical modes is missing at Γ and rough near it. The values are for a perfect crystal, and assume that the phase survives at each temperature.



## Powder patterns and thermal motion of polymorph F1

DFT here is VASP in r²SCAN+rVV10.

The phonons here are calculated in the learned interatomic potential that was used for the structure search.

A powder pattern is how a laboratory would recognise the phase. The lines' places follow from the cell by Bragg's law, λ = 2d sin θ, and their strengths from the structure factor F = Σ f·exp(−2π² g·U·g)·exp(2πi g·r), summed over the atoms. Here g is the reciprocal vector of length 1/d, r an atom's place, U its tensor of mean square displacements, and f its scattering strength. For X-rays f starts at the atomic number and falls with sin θ/λ, and for neutrons it's a fixed length, which doesn't grow with the atomic number. Both come from standard tables for neutral, natural atoms. The wavelength is set to λ = 1.5406 Å (copper Kα₁) throughout.

Polymorph F1's values are those of ordering F1-1 (P-1, 20 atoms) alone. It stands for 100% of the weight at 300 K, which is its own and that of any other orderings that weren't calculated and are assigned to it. It is periodic, so disorder among the sites isn't included.

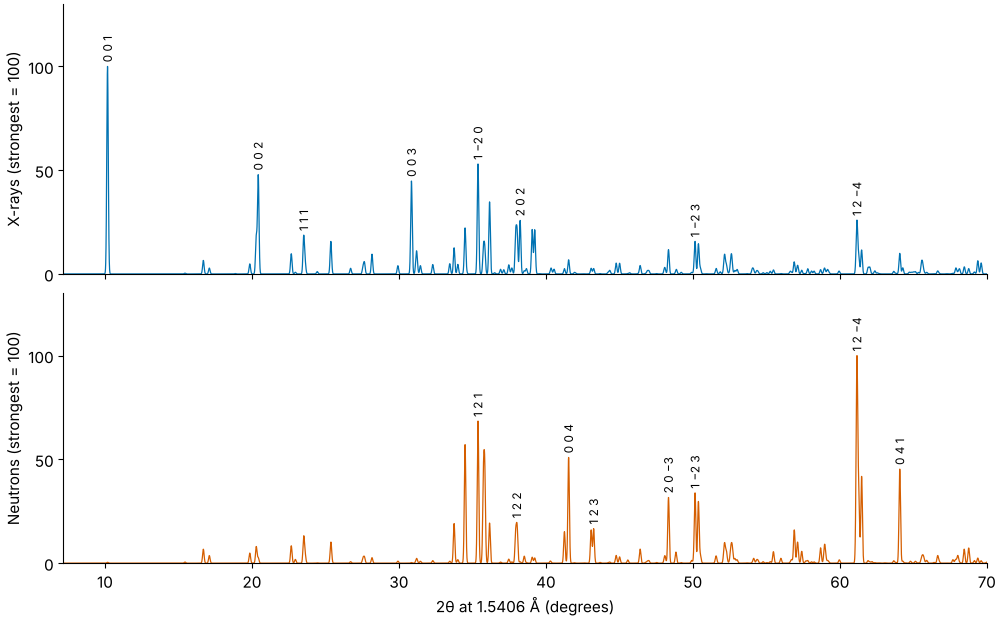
The calculated powder pattern of F1, for X-rays (top) and neutrons (bottom). Lines are given a full width of 0.12°, and some strong peaks are labelled, in the conventional cell of F1, by the reflection that adds the most at their top.

### Polymorph F1

DFT's static cell, in P-1, has a = 5.291, b = 5.800 and c = 8.819 Å, with α = 80.8°, β = 85.3° and γ = 89.9°. The thermal strain comes from the learned potential's phonons in twelve strained cells. To first order it is the elastic compliance times Σ E·γ/V, where E is a mode's energy with its zero-point part, γ its Grüneisen tensor and V the volume. At 300 K that gives 0.62%, 0.15% and 0.12% along a, b and c. The cell then has a = 5.324, b = 5.808 and c = 8.830 Å, with α = 80.8°, β = 85.4° and γ = 89.9°, which is 0.9% larger in volume. The fractional coordinates are left as DFT's.

#### Thermal motion

An atom of mass m has U = Σ E·e·e*/(m·ω²), averaged over the mesh's wave vectors and summed over the branches, where E is a mode's energy with its zero-point part and e the atom's part of its eigenvector. These come from the learned potential's harmonic phonons, on a mesh of 12×10×6. A finite mesh misses a little of the longest waves' motion. At 300 K the distinct sites have the following, in Å², with B = 8π²U for the mean.

| Element and Wyckoff letter | x | y | z | Least U | Middle | Greatest | Mean U | B |
| --- | --- | --- | --- | --- | --- | --- | --- | --- |
| O i | 0.7945 | 0.9386 | 0.7488 | 0.0052 | 0.0066 | 0.0126 | 0.0081 | 0.64 |
| O i | 0.3419 | 0.6818 | 0.7774 | 0.0049 | 0.0105 | 0.0120 | 0.0091 | 0.72 |
| O f | 0.5000 | 0.0000 | 0.5000 | 0.0042 | 0.0094 | 0.0122 | 0.0086 | 0.68 |
| O h | 0.5000 | 0.5000 | 0.5000 | 0.0041 | 0.0096 | 0.0125 | 0.0087 | 0.69 |
| O i | 0.9567 | 0.7491 | 0.4949 | 0.0052 | 0.0091 | 0.0105 | 0.0083 | 0.65 |
| O i | 0.1991 | 0.5555 | 0.2469 | 0.0053 | 0.0059 | 0.0122 | 0.0078 | 0.62 |
| O i | 0.2519 | 0.1818 | 0.7762 | 0.0068 | 0.0094 | 0.0127 | 0.0096 | 0.76 |
| V i | 0.0246 | 0.7961 | 0.3044 | 0.0042 | 0.0048 | 0.0063 | 0.0051 | 0.40 |
| Ta i | 0.4012 | 0.2803 | 0.3750 | 0.0037 | 0.0041 | 0.0057 | 0.0045 | 0.35 |
| Au i | 0.7436 | 0.3776 | 0.9931 | 0.0046 | 0.0059 | 0.0084 | 0.0063 | 0.50 |
| Au i | 0.7568 | 0.8761 | 0.9894 | 0.0055 | 0.0064 | 0.0089 | 0.0069 | 0.55 |

| T (K) | Mean U of O | Mean U of V | Mean U of Ta | Mean U of Au |
| --- | --- | --- | --- | --- |
| 0 | 0.0034 | 0.0014 | 0.0008 | 0.0010 |
| 100 | 0.0043 | 0.0022 | 0.0017 | 0.0024 |
| 200 | 0.0063 | 0.0036 | 0.0031 | 0.0045 |
| 300 | 0.0086 | 0.0051 | 0.0045 | 0.0066 |
| 400 | 0.0110 | 0.0066 | 0.0059 | 0.0088 |
| 600 | 0.0161 | 0.0098 | 0.0089 | 0.0131 |
| 900 | 0.0238 | 0.0146 | 0.0133 | 0.0197 |

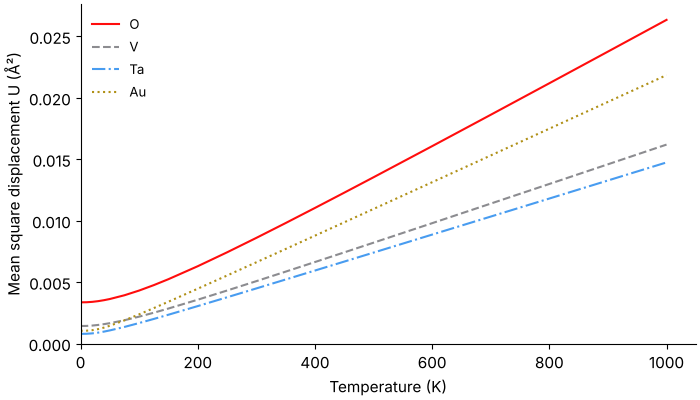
The harmonic mean square displacement along one direction in F1, averaged over directions and over each element's atoms. What remains at 0 K is zero-point motion.

#### The strongest X-ray line, worked through

For 0 0 1, d = 8.6876 Å, so 2θ = 10.17° and sin θ/λ = 0.0576 per Å. Each element's sum is over its atoms in the calculated cell of 20, and holds their phases and thermal factors.

| Element | f (electrons) | Sum, real part | Imaginary part |
| --- | --- | --- | --- |
| O | 7.73 | −3.298 | 0.000 |
| V | 21.98 | −0.669 | 0.000 |
| Ta | 71.40 | −1.413 | 0.000 |
| Au | 77.62 | 3.988 | 0.000 |

Adding f times each sum gives |F| = 168.4 electrons. The line's strength is |F|² times the number of equivalent reflections, 2, times the Lorentz and polarisation factor (1 + cos²2θ)/(sin²θ·cos θ) = 251.4. Neutrons have the same form without the factor 1 + cos²2θ.

#### Lines

From 2θ = 3.1° to 70°, 148 distinct reflections reach 1% of the strongest for X-rays or for neutrons. Reflections that overlap are listed apart.

| h k l | d (Å) | 2θ (°) | Equivalents | X-ray F (electrons) | X-ray strength (strongest = 100) | Neutron F (fm) | Neutron strength (strongest = 100) |
| --- | --- | --- | --- | --- | --- | --- | --- |
| 0 0 1 | 8.6876 | 10.17 | 2 | 168.4 | 100.0 | 1.8 | 0.7 |
| 1 0 0 | 5.3065 | 16.69 | 2 | 71.1 | 6.5 | 11.9 | 11.8 |
| 0 1 1 | 5.1812 | 17.10 | 2 | 48.0 | 2.8 | 9.0 | 6.4 |
| 0 1 −1 | 4.4682 | 19.85 | 2 | 73.2 | 4.8 | 12.0 | 8.5 |
| 1 0 −1 | 4.3724 | 20.29 | 2 | 142.5 | 17.5 | 15.7 | 14.0 |
| 0 0 2 | 4.3438 | 20.43 | 2 | 235.9 | 47.3 | 9.0 | 4.5 |
| 1 −1 0 | 3.9183 | 22.68 | 2 | 119.2 | 9.7 | 18.0 | 14.7 |
| 1 1 0 | 3.8712 | 22.96 | 2 | 34.9 | 0.8 | 8.4 | 3.1 |
| 1 1 1 | 3.7792 | 23.52 | 2 | 167.2 | 17.7 | 22.7 | 21.9 |
| 0 1 2 | 3.7641 | 23.62 | 2 | 91.1 | 5.2 | 12.8 | 6.9 |
| −1 1 1 | 3.6391 | 24.44 | 2 | 44.0 | 1.1 | 2.6 | 0.3 |
| 1 −1 1 | 3.5080 | 25.37 | 2 | 168.4 | 15.3 | 19.7 | 14.2 |
| 1 0 2 | 3.5045 | 25.39 | 2 | 25.9 | 0.4 | 10.5 | 4.0 |
| 1 1 −1 | 3.3344 | 26.71 | 2 | 74.8 | 2.7 | 6.1 | 1.2 |
| 1 0 −2 | 3.2343 | 27.56 | 2 | 83.9 | 3.2 | 11.6 | 4.2 |
| 0 1 −2 | 3.2232 | 27.65 | 2 | 108.4 | 5.3 | 12.6 | 5.0 |
| 1 1 2 | 3.1654 | 28.17 | 2 | 148.1 | 9.5 | 12.4 | 4.6 |
| −1 1 2 | 2.9830 | 29.93 | 2 | 102.1 | 4.0 | 8.0 | 1.7 |
| 0 0 3 | 2.8959 | 30.85 | 2 | 354.1 | 44.8 | 4.5 | 0.5 |
| 0 2 0 | 2.8668 | 31.17 | 2 | 137.6 | 6.6 | 9.2 | 2.1 |
| 0 2 1 | 2.8619 | 31.23 | 2 | 133.9 | 6.2 | 10.1 | 2.5 |
| 1 −1 2 | 2.8412 | 31.46 | 2 | 108.0 | 4.0 | 8.1 | 1.6 |
| 0 1 3 | 2.7691 | 32.30 | 2 | 118.4 | 4.5 | 9.6 | 2.1 |
| 1 1 −2 | 2.6759 | 33.46 | 2 | 128.4 | 4.9 | 8.6 | 1.6 |
| 2 0 0 | 2.6533 | 33.75 | 2 | 207.0 | 12.6 | 39.6 | 33.5 |
| 1 0 3 | 2.6341 | 34.01 | 2 | 126.4 | 4.6 | 11.8 | 3.0 |
| 2 0 1 | 2.5975 | 34.50 | 2 | 276.9 | 21.5 | 69.8 | 100.0 |
| 1 −2 0 | 2.5351 | 35.38 | 2 | 315.7 | 26.4 | 54.8 | 58.9 |
| 1 2 1 | 2.5347 | 35.38 | 2 | 315.9 | 26.5 | 56.0 | 61.5 |
| 1 2 0 | 2.5095 | 35.75 | 2 | 212.1 | 11.7 | 59.2 | 67.4 |
| −1 2 1 | 2.5035 | 35.84 | 2 | 211.8 | 11.6 | 61.9 | 73.3 |
| 2 0 −1 | 2.4816 | 36.17 | 2 | 370.7 | 34.7 | 42.4 | 33.9 |
| 0 1 −3 | 2.4331 | 36.91 | 2 | 96.2 | 2.2 | 7.1 | 0.9 |
| 2 −1 0 | 2.4191 | 37.13 | 2 | 91.9 | 2.0 | 0.3 | 0.0 |
| 2 1 1 | 2.3986 | 37.46 | 2 | 105.7 | 2.6 | 11.2 | 2.2 |
| 2 1 0 | 2.3969 | 37.49 | 2 | 91.1 | 1.9 | 8.5 | 1.3 |
| −1 1 3 | 2.3853 | 37.68 | 2 | 111.7 | 2.9 | 7.9 | 1.1 |
| 1 −2 1 | 2.3693 | 37.95 | 2 | 286.2 | 18.6 | 37.9 | 24.9 |
| 1 2 2 | 2.3635 | 38.04 | 2 | 288.9 | 18.9 | 40.9 | 28.7 |
| 2 0 2 | 2.3513 | 38.25 | 2 | 339.6 | 25.8 | 8.3 | 1.2 |
| 2 −1 1 | 2.3347 | 38.53 | 2 | 83.2 | 1.5 | 18.7 | 5.9 |
| −2 1 1 | 2.3262 | 38.68 | 2 | 108.2 | 2.6 | 5.0 | 0.4 |
| 1 2 −1 | 2.3038 | 39.07 | 2 | 316.5 | 21.4 | 17.5 | 5.0 |
| −1 2 2 | 2.2941 | 39.24 | 2 | 317.2 | 21.3 | 16.4 | 4.4 |
| 2 1 2 | 2.2358 | 40.31 | 2 | 21.0 | 0.1 | 10.8 | 1.8 |
| 0 2 −2 | 2.2341 | 40.34 | 2 | 101.8 | 2.1 | 0.1 | 0.0 |
| 2 1 −1 | 2.2315 | 40.39 | 2 | 72.3 | 1.0 | 0.1 | 0.0 |
| 0 2 3 | 2.2227 | 40.55 | 2 | 107.9 | 2.3 | 1.8 | 0.1 |
| 2 0 −2 | 2.1862 | 41.26 | 2 | 116.4 | 2.6 | 42.4 | 26.7 |
| 0 0 4 | 2.1719 | 41.55 | 2 | 191.6 | 6.8 | 78.1 | 89.4 |
| 1 −2 2 | 2.0980 | 43.08 | 2 | 125.9 | 2.7 | 45.1 | 28.0 |
| 1 2 3 | 2.0902 | 43.25 | 2 | 123.8 | 2.6 | 46.1 | 29.1 |
| 2 0 3 | 2.0411 | 44.34 | 2 | 102.3 | 1.7 | 8.4 | 0.9 |
| 1 2 −2 | 2.0222 | 44.78 | 2 | 182.5 | 5.2 | 22.5 | 6.5 |
| −1 2 3 | 2.0123 | 45.01 | 2 | 182.2 | 5.2 | 20.4 | 5.3 |
| 2 1 3 | 1.9889 | 45.57 | 2 | 32.3 | 0.2 | 14.7 | 2.7 |
| 1 0 −4 | 1.9549 | 46.41 | 2 | 167.1 | 4.0 | 31.3 | 11.9 |
| 2 2 0 | 1.9356 | 46.90 | 2 | 99.8 | 1.4 | 11.4 | 1.5 |
| −2 2 1 | 1.9315 | 47.01 | 2 | 102.0 | 1.5 | 11.9 | 1.7 |
| 2 −2 1 | 1.8914 | 48.07 | 2 | 102.4 | 1.4 | 17.1 | 3.3 |
| 2 2 2 | 1.8896 | 48.12 | 2 | 109.0 | 1.6 | 18.3 | 3.8 |
| 2 0 −3 | 1.8812 | 48.34 | 2 | 291.4 | 11.2 | 70.2 | 55.6 |
| 2 −1 3 | 1.8630 | 48.85 | 2 | 60.3 | 0.5 | 27.2 | 8.2 |
| 0 3 2 | 1.8625 | 48.86 | 2 | 68.3 | 0.6 | 10.4 | 1.2 |
| 1 −1 4 | 1.8614 | 48.89 | 2 | 100.6 | 1.3 | 0.4 | 0.0 |
| 2 2 −1 | 1.8255 | 49.92 | 2 | 78.5 | 0.8 | 14.7 | 2.3 |
| −2 2 2 | 1.8196 | 50.09 | 2 | 73.9 | 0.7 | 13.0 | 1.8 |
| 1 3 1 | 1.8193 | 50.10 | 2 | 95.4 | 1.1 | 16.6 | 2.9 |
| 1 −2 3 | 1.8175 | 50.15 | 2 | 347.3 | 14.7 | 73.2 | 56.8 |
| 1 2 4 | 1.8100 | 50.38 | 2 | 345.1 | 14.3 | 70.1 | 51.7 |
| 0 3 −1 | 1.8069 | 50.47 | 2 | 82.7 | 0.8 | 13.4 | 1.9 |
| 1 −3 0 | 1.8051 | 50.52 | 2 | 137.1 | 2.2 | 22.3 | 5.2 |
| 1 1 −4 | 1.7717 | 51.54 | 2 | 42.6 | 0.2 | 11.4 | 1.3 |
| 1 3 2 | 1.7703 | 51.59 | 2 | 142.9 | 2.3 | 22.1 | 4.9 |
| 3 0 1 | 1.7616 | 51.86 | 2 | 96.1 | 1.0 | 0.0 | 0.0 |
| 2 −2 2 | 1.7540 | 52.10 | 2 | 111.5 | 1.4 | 19.5 | 3.8 |
| 2 0 4 | 1.7522 | 52.16 | 2 | 267.2 | 7.9 | 36.8 | 13.4 |
| 2 2 3 | 1.7504 | 52.22 | 2 | 109.0 | 1.3 | 17.8 | 3.1 |
| 1 2 −3 | 1.7483 | 52.28 | 2 | 186.1 | 3.8 | 29.9 | 8.9 |
| −1 2 4 | 1.7397 | 52.56 | 2 | 179.0 | 3.5 | 27.7 | 7.6 |
| 0 0 5 | 1.7375 | 52.63 | 2 | 269.7 | 7.9 | 33.8 | 11.2 |
| 2 1 4 | 1.7354 | 52.70 | 2 | 86.5 | 0.8 | 28.9 | 8.2 |
| 2 1 −3 | 1.7308 | 52.85 | 2 | 122.4 | 1.6 | 19.9 | 3.8 |
| 0 3 3 | 1.7271 | 52.98 | 2 | 90.0 | 0.9 | 12.2 | 1.4 |
| 1 −3 1 | 1.7255 | 53.03 | 2 | 119.9 | 1.5 | 13.5 | 1.8 |
| 1 1 5 | 1.6948 | 54.07 | 2 | 111.7 | 1.3 | 3.1 | 0.1 |
| 1 0 5 | 1.6926 | 54.14 | 2 | 113.9 | 1.3 | 20.6 | 4.0 |
| 3 0 2 | 1.6871 | 54.34 | 2 | 114.3 | 1.3 | 16.0 | 2.4 |
| 3 1 0 | 1.6845 | 54.42 | 2 | 106.0 | 1.1 | 15.6 | 2.3 |
| 3 −1 1 | 1.6744 | 54.78 | 2 | 78.5 | 0.6 | 11.5 | 1.2 |
| −3 1 1 | 1.6550 | 55.48 | 2 | 104.3 | 1.1 | 30.8 | 8.6 |
| 0 3 −2 | 1.6546 | 55.49 | 2 | 96.5 | 0.9 | 11.5 | 1.2 |
| 3 1 2 | 1.6411 | 55.99 | 2 | 44.2 | 0.2 | 21.5 | 4.1 |
| −1 3 3 | 1.6243 | 56.62 | 2 | 113.7 | 1.2 | 8.1 | 0.6 |
| 2 −1 4 | 1.6218 | 56.71 | 2 | 85.5 | 0.7 | 18.5 | 3.0 |
| 2 0 −4 | 1.6171 | 56.89 | 2 | 248.6 | 5.6 | 48.9 | 20.7 |
| 3 1 −1 | 1.6164 | 56.92 | 2 | 49.4 | 0.2 | 30.4 | 8.0 |
| 0 2 −4 | 1.6116 | 57.11 | 2 | 143.3 | 1.9 | 35.3 | 10.7 |
| −2 1 4 | 1.6105 | 57.15 | 2 | 166.7 | 2.5 | 31.9 | 8.7 |
| 0 2 5 | 1.6039 | 57.41 | 2 | 141.8 | 1.8 | 34.2 | 10.0 |
| 3 −1 2 | 1.5968 | 57.69 | 2 | 30.4 | 0.1 | 14.6 | 1.8 |
| 0 1 −5 | 1.5936 | 57.81 | 2 | 87.9 | 0.7 | 13.6 | 1.6 |
| 3 0 −2 | 1.5934 | 57.82 | 2 | 144.6 | 1.8 | 8.7 | 0.6 |
| 2 −2 3 | 1.5870 | 58.07 | 2 | 126.7 | 1.4 | 11.4 | 1.1 |
| 2 2 4 | 1.5827 | 58.25 | 2 | 125.2 | 1.4 | 11.4 | 1.1 |
| 1 −2 4 | 1.5718 | 58.69 | 2 | 156.0 | 2.1 | 39.7 | 13.0 |
| 1 2 5 | 1.5653 | 58.96 | 2 | 156.2 | 2.1 | 40.8 | 13.6 |
| −3 1 2 | 1.5635 | 59.03 | 2 | 29.0 | 0.1 | 24.3 | 4.8 |
| 2 −3 0 | 1.5598 | 59.19 | 2 | 99.8 | 0.8 | 13.7 | 1.5 |
| 2 3 2 | 1.5413 | 59.97 | 2 | 65.2 | 0.3 | 17.5 | 2.4 |
| 3 2 1 | 1.5147 | 61.13 | 2 | 336.0 | 8.8 | 88.4 | 60.6 |
| 1 2 −4 | 1.5139 | 61.17 | 2 | 363.2 | 10.2 | 91.6 | 64.9 |
| 3 −2 0 | 1.5136 | 61.18 | 2 | 334.0 | 8.6 | 89.0 | 61.3 |
| 2 1 5 | 1.5114 | 61.28 | 2 | 76.8 | 0.5 | 12.4 | 1.2 |
| 2 0 5 | 1.5113 | 61.29 | 2 | 307.6 | 7.3 | 82.7 | 52.7 |
| 3 1 −2 | 1.5084 | 61.42 | 2 | 43.4 | 0.1 | 14.8 | 1.7 |
| 2 1 −4 | 1.5074 | 61.46 | 2 | 127.5 | 1.2 | 27.0 | 5.6 |
| −1 2 5 | 1.5069 | 61.48 | 2 | 364.2 | 10.2 | 93.7 | 67.5 |
| 2 2 −3 | 1.4975 | 61.91 | 2 | 42.5 | 0.1 | 14.6 | 1.6 |
| 3 2 0 | 1.4973 | 61.92 | 2 | 194.3 | 2.8 | 8.2 | 0.5 |
| −3 2 1 | 1.4948 | 62.04 | 2 | 198.5 | 3.0 | 10.5 | 0.8 |
| −2 2 4 | 1.4915 | 62.19 | 2 | 43.2 | 0.1 | 13.0 | 1.3 |
| 0 1 6 | 1.4604 | 63.67 | 2 | 132.4 | 1.2 | 16.6 | 2.0 |
| 0 4 1 | 1.4520 | 64.08 | 2 | 375.3 | 9.9 | 104.9 | 79.6 |
| 0 0 6 | 1.4479 | 64.28 | 2 | 205.9 | 2.9 | 15.2 | 1.7 |
| 1 1 6 | 1.4375 | 64.81 | 2 | 74.4 | 0.4 | 15.0 | 1.6 |
| 0 4 2 | 1.4310 | 65.14 | 2 | 126.0 | 1.1 | 4.8 | 0.2 |
| 2 −3 2 | 1.4309 | 65.14 | 2 | 22.0 | 0.0 | 13.5 | 1.3 |
| 3 −2 2 | 1.4229 | 65.55 | 2 | 251.4 | 4.2 | 23.0 | 3.7 |
| 3 2 3 | 1.4215 | 65.63 | 2 | 249.6 | 4.1 | 23.1 | 3.7 |
| 2 −2 4 | 1.4206 | 65.67 | 2 | 72.4 | 0.3 | 18.5 | 2.4 |
| 3 1 4 | 1.4196 | 65.72 | 2 | 115.7 | 0.9 | 19.9 | 2.8 |
| 2 2 5 | 1.4163 | 65.90 | 2 | 76.6 | 0.4 | 16.7 | 1.9 |
| 2 0 −5 | 1.4020 | 66.65 | 2 | 142.6 | 1.3 | 28.4 | 5.5 |
| −1 4 1 | 1.4001 | 66.76 | 2 | 56.9 | 0.2 | 13.2 | 1.2 |
| 3 1 −3 | 1.3830 | 67.69 | 2 | 70.0 | 0.3 | 20.9 | 2.9 |
| −1 1 6 | 1.3803 | 67.84 | 2 | 57.7 | 0.2 | 12.5 | 1.0 |
| 1 4 0 | 1.3796 | 67.88 | 2 | 100.4 | 0.6 | 15.4 | 1.6 |
| 0 4 −1 | 1.3793 | 67.90 | 2 | 179.1 | 2.0 | 9.5 | 0.6 |
| 2 3 4 | 1.3772 | 68.02 | 2 | 56.4 | 0.2 | 27.1 | 4.9 |
| −1 4 2 | 1.3765 | 68.06 | 2 | 106.8 | 0.7 | 16.6 | 1.8 |
| 0 4 3 | 1.3750 | 68.14 | 2 | 171.4 | 1.8 | 9.3 | 0.6 |
| 1 −2 5 | 1.3694 | 68.46 | 2 | 209.9 | 2.7 | 42.3 | 11.8 |
| 1 2 6 | 1.3640 | 68.77 | 2 | 207.1 | 2.6 | 44.2 | 12.8 |
| 3 −1 4 | 1.3573 | 69.15 | 2 | 125.3 | 0.9 | 18.3 | 2.2 |
| 0 1 −6 | 1.3534 | 69.38 | 2 | 123.8 | 0.9 | 14.9 | 1.4 |
| 3 2 −2 | 1.3533 | 69.39 | 2 | 304.3 | 5.5 | 21.1 | 2.9 |
| −3 2 3 | 1.3495 | 69.62 | 2 | 300.0 | 5.3 | 17.8 | 2.1 |

### Limits

Texture, absorption, anomalous scattering and diffuse scattering are left out. Each ordering is periodic, so lines that come only from its order would be weaker, broader or absent in a disordered sample. No separate long-range electric term is added to the phonons, so the splitting of longitudinal from transverse optical modes is missing at Γ and rough near it.

## Local structure and the atoms' vibrations of polymorph F1

The phonons here are calculated in the learned interatomic potential that was used for the structure search.

Total scattering and X-ray absorption fine structure see distances between atoms, blurred by vibration. Neighbours tend to move together, so the blur is less than their separate motions would give. For two atoms joined by the unit vector d, the mean square relative displacement is σ² = d·U₁·d + d·U₂·d − 2⟨(d·u₁)(d·u₂)⟩, where U is an atom's own mean square displacement and the last term is summed over all the phonons with their phases.

Polymorph F1's values are those of ordering F1-1 (P-1, 20 atoms) alone. It stands for 100% of the weight at 300 K, which is its own and that of any other orderings that weren't calculated and are assigned to it. It is periodic, so disorder among the sites isn't included.

### Polymorph F1

The phonons are the learned potential's, from a supercell of 2680 atoms and a mesh of 12×10×6 wave vectors. Distances are those of its static structure, with no thermal expansion.

#### Near contacts

Each row is a set of contacts that symmetry makes equal, in the first shell of its two elements. Two elements are listed if their shortest distance is within 1.25 times the larger of their nearest-neighbour distances. A shell ends at the widest gap in their distances that begins within 1.35 times the shortest. σ² is in Å². The last column is the share of the two atoms' separate motion at 300 K that their moving together removes.

| Pair | Length (Å) | In the primitive cell | σ² at 20 K | σ² at 100 K | σ² at 200 K | σ² at 300 K | σ² at 450 K | σ² at 600 K | Correlation |
| --- | --- | --- | --- | --- | --- | --- | --- | --- | --- |
| V–O | 1.663 | 2 | 0.0016 | 0.0016 | 0.0016 | 0.0017 | 0.0019 | 0.0021 | 83% |
| V–O | 1.674 | 2 | 0.0017 | 0.0017 | 0.0017 | 0.0018 | 0.0020 | 0.0023 | 87% |
| V–O | 1.799 | 2 | 0.0020 | 0.0021 | 0.0021 | 0.0023 | 0.0027 | 0.0033 | 79% |
| V–O | 1.800 | 2 | 0.0020 | 0.0021 | 0.0021 | 0.0023 | 0.0027 | 0.0033 | 78% |
| Ta–O | 1.807 | 2 | 0.0014 | 0.0014 | 0.0015 | 0.0016 | 0.0018 | 0.0021 | 85% |
| Ta–O | 1.908 | 2 | 0.0018 | 0.0018 | 0.0020 | 0.0023 | 0.0028 | 0.0034 | 73% |
| Ta–O | 1.910 | 2 | 0.0018 | 0.0018 | 0.0020 | 0.0023 | 0.0028 | 0.0034 | 72% |
| Ta–O | 2.115 | 2 | 0.0025 | 0.0027 | 0.0033 | 0.0041 | 0.0055 | 0.0070 | 57% |
| Ta–O | 2.133 | 2 | 0.0026 | 0.0028 | 0.0035 | 0.0044 | 0.0060 | 0.0076 | 56% |
| Ta–O | 2.154 | 2 | 0.0028 | 0.0029 | 0.0036 | 0.0045 | 0.0061 | 0.0078 | 61% |
| Au–O | 2.005 | 2 | 0.0019 | 0.0020 | 0.0022 | 0.0026 | 0.0033 | 0.0041 | 74% |
| Au–O | 2.031 | 2 | 0.0023 | 0.0024 | 0.0026 | 0.0031 | 0.0040 | 0.0050 | 76% |
| Au–O | 2.066 | 2 | 0.0024 | 0.0025 | 0.0028 | 0.0033 | 0.0043 | 0.0054 | 72% |
| Au–O | 2.066 | 2 | 0.0024 | 0.0024 | 0.0027 | 0.0032 | 0.0042 | 0.0052 | 69% |

Where a shell is narrow, a measurement sees its thermal σ² and the static variance of its lengths added together. By kind, and split at any gap of over 0.2 Å, these are:

| Pair | Contacts in the primitive cell | Mean length (Å) | Static variance (Å²) | Thermal σ² at 20 K (Å²) | At 300 K | Range of lengths (Å) | Range of σ² at 300 K |
| --- | --- | --- | --- | --- | --- | --- | --- |
| V–O | 8 | 1.734 | 0.0043 | 0.0018 | 0.0020 | 1.663 to 1.800 | 0.0017 to 0.0023 |
| Ta–O from 1.81 Å | 6 | 1.875 | 0.0023 | 0.0016 | 0.0020 | 1.807 to 1.910 | 0.0016 to 0.0023 |
| Ta–O from 2.12 Å | 6 | 2.134 | 0.0003 | 0.0026 | 0.0043 | 2.115 to 2.154 | 0.0041 to 0.0045 |
| Au–O | 8 | 2.042 | 0.0007 | 0.0022 | 0.0030 | 2.005 to 2.066 | 0.0026 to 0.0033 |

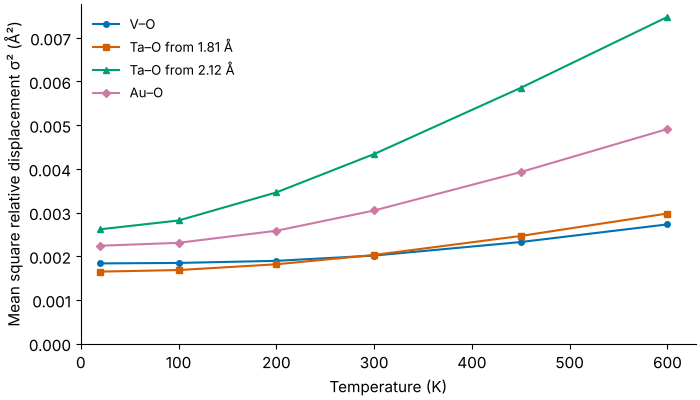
The mean σ² of each kind of near contact in F1. A stiff bond has a small value that rises slowly.

#### Pair distribution

Every pair within 13.5 Å adds a Gaussian of variance σ² at its distance. With ρᵢⱼ(r) the pairs of two elements per Å and per atom, each counted from both of its atoms, ρ the atoms per Å³ and w an element's weight, G(r) = Σ wᵢ·wⱼ·ρᵢⱼ(r)/(⟨w⟩²·r) − 4πr·ρ. Here ρ = 1/13.244. For X-rays w is taken as the atomic number, and for neutrons it is the natural element's scattering length in pymatgen's table. That length is negative for V, whose pairs with the other elements give negative peaks. At 300 K, in 1/Å²:

| r (Å) | X-rays | neutrons |
| --- | --- | --- |
| 1.20 | −1.14 | −1.14 |
| 1.30 | −1.23 | −1.23 |
| 1.40 | −1.33 | −1.33 |
| 1.50 | −1.42 | −1.42 |
| 1.60 | −1.39 | −1.56 |
| 1.70 | −1.21 | −1.71 |
| 1.80 | −0.54 | −0.28 |
| 1.90 | −0.49 | 0.67 |
| 2.00 | −0.10 | 1.67 |
| 2.10 | 0.04 | 2.03 |
| 2.20 | −1.39 | −0.72 |
| 2.30 | −2.13 | −2.08 |
| 2.40 | −2.28 | −2.27 |
| 2.50 | −2.37 | −2.28 |
| 2.60 | −2.40 | −1.61 |
| 2.70 | −1.96 | 0.47 |
| 2.80 | 1.00 | 3.44 |
| 2.90 | 5.93 | 4.23 |
| 3.00 | 6.73 | 1.99 |
| 3.10 | 4.07 | 0.09 |
| 3.20 | 0.05 | −0.66 |
| 3.30 | −1.88 | −0.81 |
| 3.40 | −1.29 | −0.43 |
| 3.50 | 1.18 | 1.04 |
| 3.60 | 5.90 | 2.74 |
| 3.70 | 2.58 | 1.67 |
| 3.80 | 0.99 | 0.44 |
| 3.90 | −2.36 | −1.12 |
| 4.00 | −3.37 | −1.43 |
| 4.10 | −3.38 | −1.71 |
| 4.20 | −2.56 | −2.05 |
| 4.30 | −1.62 | −2.37 |
| 4.40 | −1.65 | −2.50 |
| 4.50 | −1.51 | −1.13 |
| 4.60 | −0.36 | 0.45 |
| 4.70 | −0.31 | 0.30 |
| 4.80 | −1.90 | −0.30 |
| 4.90 | −1.97 | 0.15 |
| 5.00 | 0.25 | 1.25 |
| 5.10 | 1.88 | 1.47 |
| 5.20 | 1.66 | 0.90 |
| 5.30 | 1.83 | 0.83 |
| 5.40 | 3.13 | 1.48 |
| 5.50 | 3.25 | 1.74 |
| 5.60 | 0.42 | 0.65 |
| 5.70 | 0.06 | −0.68 |
| 5.80 | 1.07 | −1.19 |
| 5.90 | 0.72 | −1.21 |
| 6.00 | 1.11 | −0.55 |
| 6.10 | 1.26 | 0.80 |
| 6.20 | 1.88 | 1.99 |
| 6.30 | 0.62 | 2.39 |
| 6.40 | −1.85 | 1.80 |
| 6.50 | −3.08 | 0.25 |
| 6.60 | −2.71 | −0.97 |
| 6.70 | −1.97 | −0.92 |
| 6.80 | −0.86 | −0.84 |
| 6.90 | −1.69 | −1.87 |
| 7.00 | −3.59 | −2.65 |
| 7.10 | −3.64 | −2.63 |
| 7.20 | −1.65 | −2.12 |
| 7.30 | −0.93 | −1.62 |
| 7.40 | −1.04 | −1.62 |
| 7.50 | −0.71 | −1.08 |
| 7.60 | 0.43 | 0.26 |
| 7.70 | 2.23 | 1.60 |
| 7.80 | 4.41 | 3.41 |
| 7.90 | 5.74 | 4.81 |
| 8.00 | 4.95 | 4.77 |

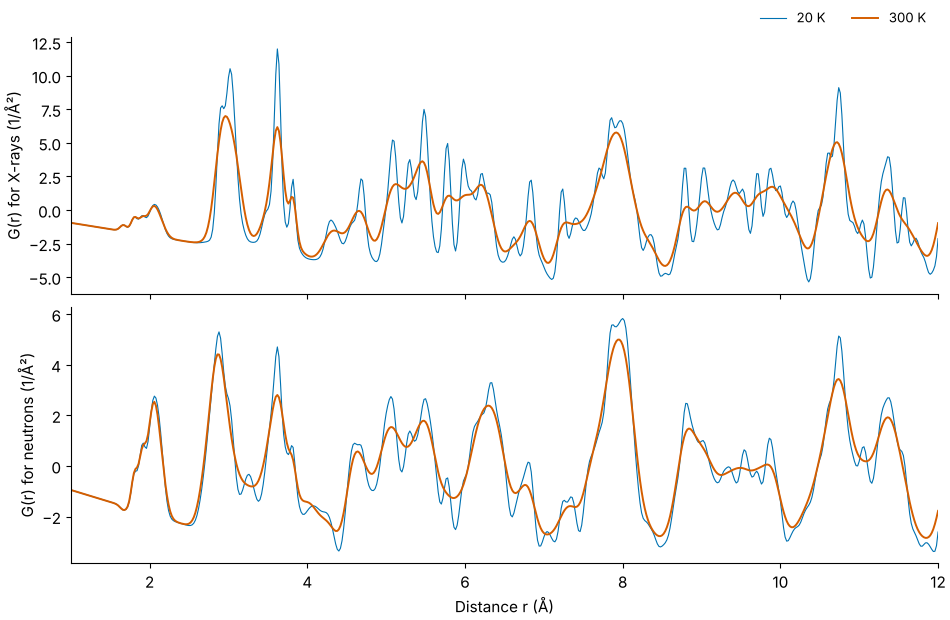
The reduced pair distribution function of F1 at 20 and 300 K, weighted for X-rays and for neutrons. The peaks' widths come from harmonic vibration alone, with no instrument's blur.

#### Kinetic energies and isotopes

An atom's kinetic energy K is half of its share of every mode's energy, and its mean force constant is its mass times its mean square angular frequency. K exceeds the classical 3kT/2 by an amount that, when hot, goes as the force constant over the mass, so among one element's sites the stiffest draws the heavy isotopes most. Modes too soft to count elsewhere are given their classical energy here. For a nominal isotope one unit heavier than the element's mean mass m, whether or not it has one, ln β = (K/kT − 3/2)/(m + 1), to first order in the mass. For the first site below at 300 K that is (55.183/25.852 − 1.5)/(16.00 + 1) = 37.33×10⁻³. Between two phases at equilibrium the difference of their 1000 ln β is the vibrational part of the fractionation, per thousand. In the heaviest elements the nucleus's size matters more.

| Element | Atoms | Nearest neighbour (Å) | K at 20 K (meV) | K at 300 K | K at 600 K | Force constant (N/m) | 1000 ln β at 300 K | At 600 K |
| --- | --- | --- | --- | --- | --- | --- | --- | --- |
| O | 2 | 1.799 | 42.541 | 55.183 | 86.566 | 237 | 37.33 | 10.25 |
| O | 2 | 1.807 | 43.600 | 57.029 | 87.965 | 279 | 41.53 | 11.84 |
| O | 1 | 1.908 | 40.515 | 54.770 | 86.580 | 241 | 36.39 | 10.27 |
| O | 1 | 1.910 | 40.277 | 54.642 | 86.506 | 239 | 36.10 | 10.18 |
| O | 2 | 1.663 | 41.996 | 55.844 | 87.272 | 261 | 38.83 | 11.05 |
| O | 2 | 1.800 | 42.617 | 55.133 | 86.525 | 236 | 37.22 | 10.20 |
| O | 2 | 1.674 | 41.645 | 55.657 | 87.070 | 254 | 38.41 | 10.82 |
| V | 2 | 1.663 | 36.583 | 53.181 | 85.699 | 692 | 10.73 | 3.03 |
| Ta | 2 | 1.807 | 16.785 | 42.206 | 79.370 | 533 | 0.73 | 0.19 |
| Au | 2 | 2.005 | 10.199 | 40.052 | 78.214 | 208 | 0.25 | 0.06 |
| Au | 2 | 2.031 | 9.475 | 39.936 | 78.154 | 189 | 0.23 | 0.06 |

### Limits

The motion is harmonic, so the peaks are symmetric. These values have no error bar of their own. No separate long-range electric term is added to the phonons, so the splitting of longitudinal from transverse optical modes is missing at Γ and rough near it.

## Optical properties of TaVAu2O6 in polymorph F1

Values are for ordering F1-1 (P-1) alone. It stands for 100% of this polymorph's weight at 300 K, which includes any orderings that have no DFT of their own.

#### Set-up

The cell has 20 atoms, and these vectors in Å, which fix the axes x, y and z and all fractional coordinates: a₁ = (5.2915, -0.0026, 0.0128); a₂ = (0.0085, 5.7998, -0.0062); a₃ = (0.6949, 1.4202, 8.6760). The ground state is that of r²SCAN+rVV10 in VASP, at 600 eV on a 5×4×3 mesh, with 200 valence electrons.

(This output is printed above, under “Charges and bonding of TaVAu2O6 in polymorph F1”.)

Its density was then held while many empty bands were found on other meshes. ε₂ is the sum of the squared dipoles of all the vertical transitions at each energy, broadened by Gaussians of 0.1 eV, since tetrahedra need too much memory in so large a cell. This treats electrons and holes as independent, so it has no excitons, no local fields and no transitions that need a phonon. These are the optical run's main settings.

```
ENCUT = 600
NBANDS = 189
ISMEAR = 0
SIGMA = 0.1
METAGGA = R2SCAN
LUSE_VDW = True
BPARAM = 11.95
CPARAM = 0.0093
ICHARG = 11
LOPTICS = True
OMEGAMAX = 120
NEDOS = 12001
CSHIFT = 1e-06
```

#### Convergence

Both meshes are moved off Γ by half a step, along each axis that has more than one point. A point that lies right on a light band's edge gives that edge too much weight. Here the edge isn't at Γ, so the mesh whose least direct gap is nearer the true one may overshoot, and the other fall short.

On the 5×4×3 mesh VASP's real part begins with the static tensor:

```
  frequency dependent      REAL DIELECTRIC FUNCTION (independent particle, no local field effects) density-density
     E(ev)        X           Y           Z
    0.000000    8.162344    8.748205    7.716754
```

On the 7×6×4 mesh VASP's real part begins with the static tensor:

```
  frequency dependent      REAL DIELECTRIC FUNCTION (independent particle, no local field effects) density-density
     E(ev)        X           Y           Z
    0.000000    8.093638    8.779550    7.739182
```

| Mesh | Distinct points | Bands | Complete to (eV) | Least direct gap (eV) | ε₁(0) along x | Along y | Along z | Mean |
| --- | --- | --- | --- | --- | --- | --- | --- | --- |
| 5×4×3 | 30 | 192 | 25.56 | 1.251 | 8.159 | 8.744 | 7.715 | 8.206 |
| 7×6×4 | 84 | 192 | 25.24 | 1.157 | 8.091 | 8.775 | 7.737 | 8.201 |

A run is complete up to its top band's lowest level, measured from the valence top. VASP rounds the number of bands up to suit its processors, so two meshes can have unlike numbers. The finer mesh is the one used from here on. As a check, the static limit was also summed directly from the dipoles at the mesh's points, as ε = 1 + (8π e²/V) Σ w r²/ΔE, where r² is the squared dipole as a mean over x, y and z, with e² = 14.400 eV Å, V = 266.25 Å³ and w each point's weight with its spins. That gives 8.201, against 8.204 from VASP. Up to 23 eV, where both runs are complete, this sum is 8.029 on the coarser mesh and 8.024 on the finer. The table shows how this sum and the oscillator strengths build up with the transitions' energy.

| Up to (eV) | ε₁(0) so far | Electrons' worth of strength |
| --- | --- | --- |
| 2 | 1.650 | 0.39 |
| 3 | 2.933 | 1.87 |
| 4 | 4.014 | 4.43 |
| 5 | 5.030 | 8.43 |
| 6 | 5.880 | 13.33 |
| 7 | 6.392 | 17.48 |
| 8 | 6.739 | 21.22 |
| 9 | 6.974 | 24.47 |
| 10 | 7.135 | 27.26 |
| 12 | 7.383 | 33.07 |
| 14 | 7.564 | 38.91 |
| 16 | 7.706 | 45.06 |
| 18 | 7.815 | 51.07 |
| 20 | 7.911 | 57.80 |
| 22 | 7.994 | 64.81 |
| 24 | 8.051 | 70.66 |
| 26 | 8.096 | 76.00 |
| 28 | 8.127 | 80.31 |
| 30 | 8.142 | 82.77 |
| all | 8.201 | 105.21 |

A complete set of bands would give about the cell's 200 electrons, so 95 are missing, all in transitions above 25.24 eV. One electron's strength at the energy ΔE adds (4π e² ħ²/mV)/ΔE² = 5.18 eV²/ΔE² to the static permittivity. So the permittivity here is too low, by at most 95 × 5.18/25.24² = 0.77, and by less as far as those transitions lie higher.

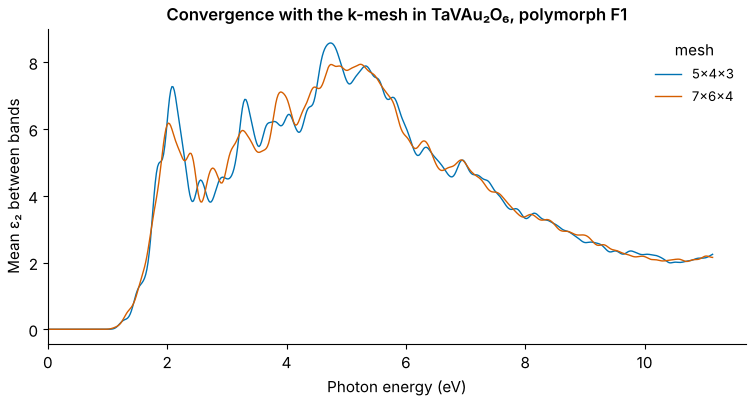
The mean ε₂ of transitions between bands on each k-mesh, as calculated, with no shift and no further smoothing.

#### The gap

The band edges were sought on the finer mesh and in a further run at the held density, at Γ and at the band edges' own points. These are VASP's levels in eV round the gap, where the edges and the least direct gap lie.

```
 k-point     2 :       0.5000    0.0000    0.0000
  band No.  band energies     occupation
     99       4.9302      2.00000
    100       5.2222      2.00000
    101       6.3897      0.00000
    102       6.6959      0.00000
 k-point     3 :      -0.2500    0.0000   -0.2500
  band No.  band energies     occupation
     99       4.8949      2.00000
    100       4.9724      2.00000
    101       6.2580      0.00000
    102       6.7587      0.00000
 k-point     1 :       0.3571   -0.0833    0.1250
  band No.  band energies     occupation
     99       4.7095      2.00000
    100       5.1091      2.00000
    101       6.2666      0.00000
    102       6.7307      0.00000
```

So r²SCAN+rVV10 has the valence top at (0.5, 0, 0) and the conduction bottom at (-0.25, 0, -0.25), and its gap is 6.2580 − 5.2222 = 1.036 eV. The least direct gap is 1.157 eV, at (0.357, -0.083, 0.125).

A semilocal functional tends to make gaps too narrow, so the levels were calculated again in the hybrid HSE06. A gap needs fewer k-points than a spectrum does. It was run at 500 eV on a 3×3×2 mesh, with the band edges' own points added at no weight where the mesh lacks them. r²SCAN was run first with the same settings and no rVV10, to give the starting orbitals and a gap to compare with.

```
 k-point    11 :       0.5000    0.0000    0.0000
  band No.  band energies     occupation
     99       4.9416      2.00000
    100       5.2316      1.97798
    101       6.4134      0.00000
    102       6.7197      0.00000
 k-point    12 :      -0.2500    0.0000   -0.2500
  band No.  band energies     occupation
     99       4.9046      2.00000
    100       4.9818      2.00000
    101       6.2826      0.00000
    102       6.7812      0.00000
```

Its gap is 6.2826 − 5.2316 = 1.051 eV, and its least direct gap among these few points 1.182 eV. The hybrid then took these settings and cycles.

```
ENCUT = 500
NBANDS = 120
GGA = PE
LHFCALC = True
HFSCREEN = 0.20787
PRECFOCK = Fast
```

```
       N       E                     dE             d eps       ncg     rms          rms(c)
DAV:   1    -0.181666012682E+03   -0.18167E+03   -0.44137E+00  5112   0.267E+01    0.988E+01
DAV:   2    -0.181551146985E+03    0.11487E+00   -0.58795E-01  5428   0.110E+01    0.115E+02
DAV:   3    -0.181584091402E+03   -0.32944E-01   -0.19349E-01  5432   0.494E+00    0.120E+02
DAV:   4    -0.181572301235E+03    0.11790E-01   -0.45902E-02  5092   0.272E+00    0.105E+02
DAV:   5    -0.181576332143E+03   -0.40309E-02   -0.18134E-02  4864   0.117E+00    0.896E+01
DAV:   6    -0.181576556446E+03   -0.22430E-03   -0.40174E-03  3236   0.102E+00    0.712E+01
DAV:   7    -0.181577408786E+03   -0.85234E-03   -0.21043E-03  2592   0.531E-01    0.565E+01
DAV:   8    -0.181577927470E+03   -0.51868E-03   -0.12088E-03  2184   0.516E-01    0.438E+01
DAV:   9    -0.181578510074E+03   -0.58260E-03   -0.29349E-03  3228   0.344E-01    0.397E+01
DAV:  10    -0.181578863144E+03   -0.35307E-03   -0.62488E-04  2104   0.325E-01    0.309E+01
DAV:  11    -0.181579074273E+03   -0.21113E-03   -0.37452E-04  1940   0.259E-01    0.238E+01
DAV:  12    -0.181579209996E+03   -0.13572E-03   -0.29035E-04  1828   0.266E-01
   1 F= -.18157921E+03 E0= -.18157921E+03  d E =-.508519E-17
```

These are its levels at every point that was run.

```
 k-point     1 :       0.0000    0.0000    0.0000
  band No.  band energies     occupation
     99       4.4305      2.00000
    100       4.6107      2.00000
    101       6.8626      0.00000
    102       7.3136      0.00000
 k-point     2 :       0.3333    0.0000    0.0000
  band No.  band energies     occupation
     99       4.5342      2.00000
    100       4.7622      2.00000
    101       6.7414      0.00000
    102       7.1192      0.00000
 k-point     3 :       0.0000    0.3333    0.0000
  band No.  band energies     occupation
     99       4.3706      2.00000
    100       4.5240      2.00000
    101       7.0925      0.00000
    102       7.2779      0.00000
 k-point     4 :       0.3333    0.3333    0.0000
  band No.  band energies     occupation
     99       3.4479      2.00000
    100       4.1169      2.00000
    101       6.9498      0.00000
    102       7.1500      0.00000
 k-point     5 :      -0.3333    0.3333    0.0000
  band No.  band energies     occupation
     99       3.3895      2.00000
    100       4.2539      2.00000
    101       6.7377      0.00000
    102       7.0753      0.00000
 k-point     6 :       0.0000    0.0000    0.5000
  band No.  band energies     occupation
     99       4.4632      2.00000
    100       4.5921      2.00000
    101       6.9294      0.00000
    102       7.0790      0.00000
 k-point     7 :       0.3333    0.0000    0.5000
  band No.  band energies     occupation
     99       4.5514      2.00000
    100       4.7258      2.00000
    101       6.6834      0.00000
    102       7.1216      0.00000
 k-point     8 :       0.0000    0.3333    0.5000
  band No.  band energies     occupation
     99       4.4137      2.00000
    100       4.5765      2.00000
    101       6.8807      0.00000
    102       6.9193      0.00000
 k-point     9 :       0.3333    0.3333    0.5000
  band No.  band energies     occupation
     99       3.3864      2.00000
    100       4.2313      2.00000
    101       6.7069      0.00000
    102       6.8625      0.00000
 k-point    10 :      -0.3333    0.3333    0.5000
  band No.  band energies     occupation
     99       3.3996      2.00000
    100       4.1522      2.00000
    101       6.8075      0.00000
    102       6.9337      0.00000
 k-point    11 :       0.5000    0.0000    0.0000
  band No.  band energies     occupation
     99       4.6088      2.00000
    100       4.8951      1.94621
    101       6.7544      0.00000
    102       7.1316      0.00000
 k-point    12 :      -0.2500    0.0000   -0.2500
  band No.  band energies     occupation
     99       4.5337      2.00000
    100       4.6104      2.00000
    101       6.6103      0.00000
    102       7.1577      0.00000
```

The valence top lies at (0.5, 0, 0) and the conduction bottom at (-0.25, 0, -0.25), so the gap is 6.6103 − 4.8951 = 1.715 eV. Among these points the least direct gap is 1.859 eV, at (0.5, 0, 0). At the same settings the hybrid thus changes the gap by +0.664 eV. Those settings, with no rVV10, a lower cutoff and fewer points, take the gap from r²SCAN+rVV10's 1.036 to 1.051 eV, which no error bar here covers. Against the gap of the spectrum's own bands, HSE06's lies 1.7152 − 1.0358 = 0.6794 eV higher. Moving all their empty levels up by that puts their least direct gap at 1.157 + 0.679 = 1.84 eV.

For an error bar both were run again on a 2×2×2 mesh. First r²SCAN, then HSE06:

```
 k-point     2 :       0.5000    0.0000    0.0000
  band No.  band energies     occupation
     99       4.9384      2.00000
    100       5.2239      2.00000
    101       6.4396      0.00000
    102       6.7508      0.00000
 k-point     9 :      -0.2500    0.0000   -0.2500
  band No.  band energies     occupation
     99       4.8937      2.00000
    100       4.9705      2.00000
    101       6.3059      0.00000
    102       6.8103      0.00000
```

```
 k-point     2 :       0.5000    0.0000    0.0000
  band No.  band energies     occupation
     99       4.5843      2.00000
    100       4.8694      2.00000
    101       6.7754      0.00000
    102       7.1559      0.00000
 k-point     9 :      -0.2500    0.0000   -0.2500
  band No.  band energies     occupation
     99       4.5058      2.00000
    100       4.5826      2.00000
    101       6.6252      0.00000
    102       7.1810      0.00000
```

Here the gaps are 6.3059 − 5.2239 = 1.082 eV and 6.6252 − 4.8694 = 1.756 eV, so the hybrid's change is +0.674 eV. HSE06's gaps on the two meshes differ by |1.7152 − 1.7558| = 0.0406 eV.

Heavy atoms' orbitals make up part of the band edges, so r²SCAN was also run with spinors and spin–orbit coupling, self-consistently on a 2×2×2 mesh with the band edges' own points added. Without the coupling it gave edges that are already printed above. These are the edges with it, where each level holds one electron.

```
 k-point     2 :       0.5000    0.0000    0.0000
  band No.  band energies     occupation
    197       5.0244      1.00000
    198       5.0244      1.00000
    199       5.3013      1.00000
    200       5.3013      1.00000
    201       6.4383      0.00000
    202       6.4383      0.00000
    203       6.7597      0.00000
    204       6.7597      0.00000
 k-point     9 :      -0.2500    0.0000   -0.2500
  band No.  band energies     occupation
    197       4.9649      1.00000
    198       4.9649      1.00000
    199       5.0399      1.00000
    200       5.0399      1.00000
    201       6.3064      0.00000
    202       6.3067      0.00000
    203       6.8160      0.00000
    204       6.8169      0.00000
```

The gap goes from 6.3059 − 5.2239 = 1.082 eV to 6.3064 − 5.3013 = 1.005 eV, a change of -0.077 eV. Added to HSE06's gap, that gives 1.64 eV. The spectrum below leaves the coupling out.

#### Which transitions are allowed

A transition's oscillator strength along an axis is f = ΔE |r|² / (ħ²/2m), with r the dipole between its two states, read from VASP's file WAVEDER. It is added up over degenerate levels, for one spin. ħ²/2m is 3.810 eV Å². Here and below, physical constants are CODATA's. V1 is the highest filled band and C1 the lowest empty one. Here a transition counts as allowed if f reaches 0.05 along some axis, as forbidden if it stays under 0.001, and as weak in between. These are the lowest at the points of the further run, among those from at most the 11 highest filled bands to at most the 7 lowest empty ones, with r²SCAN+rVV10's own energies.

At (0.357, -0.083, 0.125):

| ΔE (eV) | From | To | r² along x, y, z (Å²) | f along x | f along y | f along z | Kind |
| --- | --- | --- | --- | --- | --- | --- | --- |
| 1.158 | V1 (Au d 67% and O p 20%) | C1 (V d 52% and Ta d 19%) | 0.1921, 0.0088, 0.2088 | 0.0584 | 0.0027 | 0.0635 | allowed |
| 1.557 | V2 (Au d 69% and O p 16%) | C1 (V d 52% and Ta d 19%) | 0.1056, 1.2188, 0.0012 | 0.0432 | 0.4981 | 0.0005 | allowed |
| 1.622 | V1 (Au d 67% and O p 20%) | C2 (V d 64% and O p 19%) | 0.0541, 0.0564, 0.0279 | 0.0230 | 0.0240 | 0.0119 | weak |
| 1.698 | V1 (Au d 67% and O p 20%) | C3 (V d 69% and O p 18%) | 0.0002, 0.0077, 0.3792 | 0.0001 | 0.0034 | 0.1691 | allowed |
| 1.900 | V1 (Au d 67% and O p 20%) | C4 (V d 65% and O p 21%) | 0.0018, 0.1169, 0.1078 | 0.0009 | 0.0583 | 0.0538 | allowed |
| 2.021 | V2 (Au d 69% and O p 16%) | C2 (V d 64% and O p 19%) | 0.0652, 1.9736, 0.2271 | 0.0346 | 1.0470 | 0.1205 | allowed |
| 2.098 | V2 (Au d 69% and O p 16%) | C3 (V d 69% and O p 18%) | 0.0338, 0.2004, 0.0184 | 0.0186 | 0.1103 | 0.0101 | allowed |
| 2.221 | V1 (Au d 67% and O p 20%) | C5 (Ta d 53%, V d 20% and O p 11%) | 0.0003, 0.3739, 0.0222 | 0.0002 | 0.2179 | 0.0129 | allowed |
| 2.299 | V2 (Au d 69% and O p 16%) | C4 (V d 65% and O p 21%) | 0.1203, 0.0641, 0.1089 | 0.0726 | 0.0387 | 0.0657 | allowed |
| 2.409 | V1 (Au d 67% and O p 20%) | C6 (V d 38%, Ta d 25% and O p 19%) | 0.0637, 0.7767, 0.0995 | 0.0403 | 0.4911 | 0.0629 | allowed |
| 2.460 | V1 (Au d 67% and O p 20%) | C7 (Au d 26%, O p 24%, Ta d 15% and V d 14%) | 0.0486, 0.1497, 0.2211 | 0.0314 | 0.0966 | 0.1427 | allowed |
| 2.567 | V3 (O p 54% and Au d 41%) | C1 (V d 52% and Ta d 19%) | 0.0056, 0.0948, 0.0072 | 0.0038 | 0.0639 | 0.0049 | allowed |

At (0.5, 0, 0):

| ΔE (eV) | From | To | r² along x, y, z (Å²) | f along x | f along y | f along z | Kind |
| --- | --- | --- | --- | --- | --- | --- | --- |
| 1.168 | V1 (Au d 68% and O p 21%) | C1 (V d 47%, Ta d 24% and O p 12%) | 0.1203, 0.0185, 0.6999 | 0.0369 | 0.0057 | 0.2145 | allowed |
| 1.460 | V2 (Au d 65%, O p 17% and V d 10%) | C1 (V d 47%, Ta d 24% and O p 12%) | 0.0000, 0.0000, 0.0000 | 0.0000 | 0.0000 | 0.0000 | forbidden |
| 1.474 | V1 (Au d 68% and O p 21%) | C2 (V d 67% and O p 15%) | 0.0000, 0.0000, 0.0000 | 0.0000 | 0.0000 | 0.0000 | forbidden |
| 1.696 | V1 (Au d 68% and O p 21%) | C3 (V d 70% and O p 17%) | 0.0000, 0.0000, 0.0000 | 0.0000 | 0.0000 | 0.0000 | forbidden |
| 1.766 | V2 (Au d 65%, O p 17% and V d 10%) | C2 (V d 67% and O p 15%) | 0.1010, 0.0214, 0.0918 | 0.0468 | 0.0099 | 0.0425 | weak |
| 1.780 | V1 (Au d 68% and O p 21%) | C4 (V d 62% and O p 23%) | 0.1068, 0.0020, 0.5893 | 0.0499 | 0.0009 | 0.2753 | allowed |
| 1.988 | V2 (Au d 65%, O p 17% and V d 10%) | C3 (V d 70% and O p 17%) | 0.0203, 0.9713, 0.0335 | 0.0106 | 0.5067 | 0.0175 | allowed |
| 2.042 | V1 (Au d 68% and O p 21%) | C5 (V d 44%, O p 17% and Au p 13%) | 0.0000, 0.0000, 0.0000 | 0.0000 | 0.0000 | 0.0000 | forbidden |
| 2.072 | V2 (Au d 65%, O p 17% and V d 10%) | C4 (V d 62% and O p 23%) | 0.0000, 0.0000, 0.0000 | 0.0000 | 0.0000 | 0.0000 | forbidden |
| 2.102 | V1 (Au d 68% and O p 21%) | C6 (Ta d 55%, V d 15% and O p 12%) | 0.0080, 0.0301, 0.0660 | 0.0044 | 0.0166 | 0.0364 | weak |
| 2.240 | V1 (Au d 68% and O p 21%) | C7 (Au p 32%, V d 24%, Ta d 24% and O p 12%) | 0.8823, 5.2629, 0.0507 | 0.5186 | 3.0935 | 0.0298 | allowed |
| 2.334 | V2 (Au d 65%, O p 17% and V d 10%) | C5 (V d 44%, O p 17% and Au p 13%) | 0.5274, 2.3073, 0.0189 | 0.3230 | 1.4134 | 0.0116 | allowed |

At (-0.25, 0, -0.25):

| ΔE (eV) | From | To | r² along x, y, z (Å²) | f along x | f along y | f along z | Kind |
| --- | --- | --- | --- | --- | --- | --- | --- |
| 1.286 | V1 (Au d 69% and O p 18%) | C1 (V d 50% and Ta d 23%) | 0.0234, 0.2401, 0.0618 | 0.0079 | 0.0810 | 0.0209 | allowed |
| 1.363 | V2 (Au d 70% and O p 16%) | C1 (V d 50% and Ta d 23%) | 0.0485, 0.1386, 0.1335 | 0.0173 | 0.0496 | 0.0478 | weak |
| 1.786 | V1 (Au d 69% and O p 18%) | C2 (V d 67% and O p 17%) | 0.0444, 0.2983, 0.1258 | 0.0208 | 0.1399 | 0.0590 | allowed |
| 1.864 | V2 (Au d 70% and O p 16%) | C2 (V d 67% and O p 17%) | 0.0402, 0.9535, 0.0435 | 0.0197 | 0.4664 | 0.0213 | allowed |
| 1.886 | V1 (Au d 69% and O p 18%) | C3 (V d 72% and O p 18%) | 0.0069, 0.6618, 0.0452 | 0.0034 | 0.3276 | 0.0224 | allowed |
| 1.963 | V2 (Au d 70% and O p 16%) | C3 (V d 72% and O p 18%) | 0.1018, 0.0651, 0.0167 | 0.0524 | 0.0336 | 0.0086 | allowed |
| 2.012 | V1 (Au d 69% and O p 18%) | C4 (V d 66% and O p 23%) | 0.0660, 0.0140, 0.4560 | 0.0349 | 0.0074 | 0.2408 | allowed |
| 2.089 | V2 (Au d 70% and O p 16%) | C4 (V d 66% and O p 23%) | 0.0061, 0.4714, 0.0421 | 0.0033 | 0.2585 | 0.0231 | allowed |
| 2.412 | V1 (Au d 69% and O p 18%) | C5 (Ta d 59%, V d 16% and O p 12%) | 0.0004, 0.0017, 0.0050 | 0.0003 | 0.0011 | 0.0032 | weak |
| 2.479 | V1 (Au d 69% and O p 18%) | C6 (Au d 25%, O p 23% and V d 21%) | 0.0317, 0.4765, 0.0360 | 0.0206 | 0.3101 | 0.0234 | allowed |
| 2.489 | V2 (Au d 70% and O p 16%) | C5 (Ta d 59%, V d 16% and O p 12%) | 0.0039, 0.0137, 0.0007 | 0.0025 | 0.0089 | 0.0005 | weak |
| 2.491 | V3 (O p 56% and Au d 40%) | C1 (V d 50% and Ta d 23%) | 0.0009, 0.0376, 0.0019 | 0.0006 | 0.0246 | 0.0012 | weak |

At Γ:

| ΔE (eV) | From | To | r² along x, y, z (Å²) | f along x | f along y | f along z | Kind |
| --- | --- | --- | --- | --- | --- | --- | --- |
| 1.526 | V1 (Au d 73% and O p 16%) | C1 (V d 52%, Ta d 29% and O p 12%) | 0.0005, 0.6724, 0.1098 | 0.0002 | 0.2693 | 0.0440 | allowed |
| 1.673 | V2+3 (Au d 71% and O p 16%) | C1 (V d 52%, Ta d 29% and O p 12%) | 0.1416, 0.4314, 0.9855 | 0.0622 | 0.1894 | 0.4328 | allowed |
| 1.893 | V1 (Au d 73% and O p 16%) | C2 (V d 72% and O p 17%) | 0.0654, 0.2129, 0.0073 | 0.0325 | 0.1058 | 0.0036 | allowed |
| 1.930 | V1 (Au d 73% and O p 16%) | C3 (V d 66% and O p 18%) | 0.0000, 0.0000, 0.0000 | 0.0000 | 0.0000 | 0.0000 | forbidden |
| 1.978 | V1 (Au d 73% and O p 16%) | C4 (V d 67% and O p 22%) | 0.0000, 0.0000, 0.0000 | 0.0000 | 0.0000 | 0.0000 | forbidden |
| 2.039 | V2+3 (Au d 71% and O p 16%) | C2 (V d 72% and O p 17%) | 0.0077, 0.0182, 0.0251 | 0.0041 | 0.0097 | 0.0134 | weak |
| 2.077 | V2+3 (Au d 71% and O p 16%) | C3 (V d 66% and O p 18%) | 0.3154, 0.5617, 0.0165 | 0.1719 | 0.3062 | 0.0090 | allowed |
| 2.125 | V2+3 (Au d 71% and O p 16%) | C4 (V d 67% and O p 22%) | 0.0102, 0.6532, 0.3528 | 0.0057 | 0.3643 | 0.1967 | allowed |
| 2.185 | V1 (Au d 73% and O p 16%) | C5 (Ta d 37%, O p 21%, Au d 17% and V d 13%) | 0.6041, 0.0282, 0.0020 | 0.3464 | 0.0162 | 0.0011 | allowed |
| 2.325 | V1 (Au d 73% and O p 16%) | C6 (O p 18%, V d 18%, Au d 18%, Ta d 16% and Au p 15%) | 1.6841, 0.0218, 0.0369 | 1.0276 | 0.0133 | 0.0225 | allowed |
| 2.332 | V2+3 (Au d 71% and O p 16%) | C5 (Ta d 37%, O p 21%, Au d 17% and V d 13%) | 0.2893, 0.0181, 0.1030 | 0.1771 | 0.0111 | 0.0631 | allowed |
| 2.472 | V2+3 (Au d 71% and O p 16%) | C6 (O p 18%, V d 18%, Au d 18%, Ta d 16% and Au p 15%) | 1.8469, 0.0185, 0.0132 | 1.1982 | 0.0120 | 0.0085 | allowed |

The lowest transition, at (0.357, -0.083, 0.125), goes from Au d 67% and O p 20% to V d 52% and Ta d 19%. It is allowed, with f = 0.063 along z.

#### The spectrum

These are rows of VASP's imaginary part, every 0.1 eV and then every 0.5, on the 7×6×4 mesh, from just under the gap, before any shift.

```
  frequency dependent IMAGINARY DIELECTRIC FUNCTION (independent particle, no local field effects) density-density
     E(ev)      X         Y         Z
    0.900000    0.000081    0.000022    0.000080
    1.000000    0.005291    0.001910    0.005133
    1.100000    0.050449    0.024922    0.050572
    1.200000    0.125470    0.113633    0.175920
    1.300000    0.302431    0.489841    0.473939
    1.400000    0.515656    0.928693    0.526655
    1.500000    1.049394    1.668416    0.597442
    1.600000    1.646024    2.305365    1.237999
    1.700000    2.656309    2.816818    2.329566
    1.800000    3.383124    4.647608    3.157339
    1.900000    3.705514    8.058563    3.354776
    2.000000    4.634061   10.364321    3.288555
    2.100000    5.774566    8.471103    3.399703
    2.200000    6.343471    6.469784    3.188824
    2.300000    6.161381    6.252829    2.608041
    2.400000    7.010784    7.079962    1.876930
    2.500000    6.126712    5.497769    1.356728
    2.600000    4.627025    5.378244    1.545552
    2.700000    4.255159    7.873883    1.811165
    2.800000    3.461709    8.882302    1.894711
    2.900000    3.073743    8.337030    1.802202
    3.000000    4.136816    8.646235    1.918049
    3.100000    5.619125    8.680724    2.000005
    3.200000    7.610700    7.153691    2.544902
    3.300000    8.285685    6.647688    2.828579
    3.400000    7.916734    6.356475    2.638066
    3.500000    7.643271    5.592559    2.893495
    3.600000    7.557194    5.170391    3.407380
    3.700000    7.761843    5.213712    3.688300
    3.800000    9.230032    6.154495    4.326105
    3.900000    9.500579    6.978443    4.799117
    4.000000    8.543175    6.961697    5.177828
    4.100000    6.861548    6.762327    5.443845
    4.200000    5.765741    6.961765    5.964335
    4.300000    5.813656    7.296426    6.747842
    4.400000    6.040840    7.868453    7.359205
    4.500000    6.124736    8.209895    7.394490
    4.600000    6.459101    7.665692    7.829169
    4.700000    6.613360    7.578975    9.329322
    4.800000    6.785265    6.864350   10.038808
    4.900000    6.775102    6.364124   10.565248
    5.000000    6.552431    5.904033   10.769663
    5.100000    6.547610    5.758842   11.210094
    5.200000    6.207165    6.072524   11.420111
    5.300000    5.981546    6.216327   11.393609
    5.400000    5.800632    5.919249   11.394220
    5.500000    5.631929    5.834139   11.307228
    5.600000    5.540466    5.457259   10.815665
    5.700000    5.637827    4.937674   10.424131
    5.800000    5.436079    4.438962   10.338745
    5.900000    5.040124    3.998315    9.326905
    6.000000    4.627160    3.789222    8.957426
    6.100000    4.092113    3.514230    8.930137
    6.200000    4.030428    3.667031    8.708038
    6.300000    4.166219    4.268352    8.467191
    6.400000    4.064780    4.101107    8.100453
    6.500000    3.762519    3.820526    7.327683
    6.600000    3.538217    3.856773    6.864299
    6.700000    3.675861    3.873493    6.955200
    6.800000    3.907086    3.650566    7.117264
    6.900000    4.378573    3.425023    7.351701
    7.000000    4.355604    3.348847    7.213571
    7.100000    4.116571    3.270618    6.759611
    7.200000    3.896029    3.215269    6.613050
    7.300000    3.727852    3.226648    6.256249
    7.400000    3.448265    3.285077    5.755899
    7.500000    3.440816    3.240323    5.647652
    7.600000    3.470302    3.095792    5.449726
    7.700000    3.273064    2.860152    5.223776
    7.800000    3.150008    2.685156    4.971340
    7.900000    3.086893    2.499758    4.687697
    8.000000    3.063238    2.462885    4.593998
    8.100000    3.256016    2.468374    4.577091
    8.200000    3.218855    2.480945    4.297891
    8.300000    3.145199    2.529930    4.156746
    8.400000    3.324510    2.655361    3.853638
    8.500000    3.171301    2.593847    3.577943
    8.600000    2.946184    2.599632    3.303943
    8.700000    3.000816    2.756609    3.037530
    8.800000    2.917699    2.817386    2.890473
    8.900000    2.906868    2.650550    2.915438
    9.000000    3.026609    2.561031    2.870853
    9.100000    2.967043    2.471625    2.625954
    9.200000    2.757342    2.350749    2.448909
    9.300000    2.715771    2.384781    2.509231
    9.400000    2.451215    2.363382    2.537376
    9.500000    2.313102    2.190647    2.595449
    9.600000    2.218477    2.171220    2.531137
    9.700000    2.055361    2.197554    2.477780
    9.800000    1.932920    2.189311    2.441217
    9.900000    1.860599    2.173431    2.513209
   10.000000    1.922827    2.088388    2.494809
   10.100000    1.974076    1.987427    2.319958
   10.200000    1.970321    2.044910    2.237835
   10.300000    1.936937    2.019375    2.207417
   10.400000    1.940112    2.092205    2.190721
   10.500000    2.073100    2.037711    2.160118
   10.600000    2.187792    1.960210    2.100425
   10.700000    2.132945    1.960437    1.990865
   10.800000    2.193364    2.042339    2.005547
   10.900000    2.199731    2.106568    1.987434
   11.000000    2.409985    2.182756    1.964165
   11.100000    2.445336    2.081526    1.977904
   11.500000    2.164525    2.031499    2.439022
   12.000000    2.007205    2.301938    2.125266
   12.500000    1.872581    2.199521    1.910403
   13.000000    1.713695    1.716278    1.781492
   13.500000    1.968601    1.642179    1.562232
   14.000000    1.994850    1.803631    1.349073
   14.500000    1.778691    1.815269    1.453518
   15.000000    1.969925    2.031372    1.465795
   15.500000    1.506472    1.556752    1.420478
   16.000000    1.530508    1.451634    1.438084
   16.500000    1.578457    1.413359    1.466589
   17.000000    1.469691    1.416160    1.334825
   17.500000    1.351563    1.505717    1.302935
   18.000000    1.455952    1.670537    1.209961
   18.500000    1.529872    1.593984    1.226717
   19.000000    1.564202    1.676626    1.187626
   19.500000    1.385969    1.521030    1.201644
   20.000000    1.446947    1.694211    1.355352
   20.500000    1.601752    1.364705    1.404308
   21.000000    1.369365    1.456255    1.317519
   21.500000    1.209751    1.175570    1.323421
   22.000000    1.080019    1.174532    1.149881
   22.500000    0.978174    1.151515    1.071852
   23.000000    1.027037    1.109503    1.061292
   23.500000    1.020334    1.127118    0.874475
   24.000000    1.101454    1.008905    0.892014
```

Every transition under 30 eV was moved up by the 0.679 eV that brings the gap to HSE06's, with its dipole kept, and ε₁ was found again. That takes the mean static permittivity from 8.20 to 7.18, with principal values from 6.83 to 7.57.

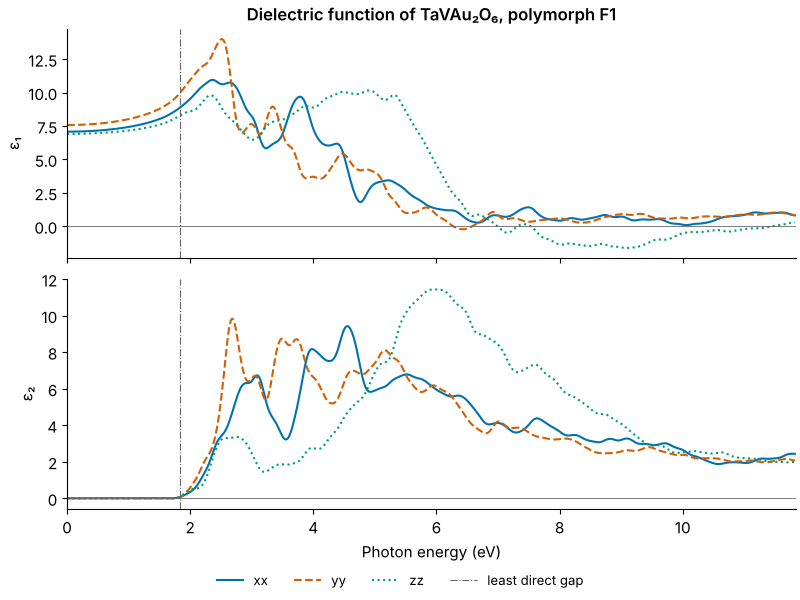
The real (top) and imaginary (bottom) diagonal parts of the dielectric tensor from independent transitions in r²SCAN+rVV10, moved up by 0.68 eV to HSE06's gap, smoothed by 0.05 eV.

The table gives the tensor that results, in the axes above, each value as a mean over 0.02 eV. The complex index is n + ik = √ε, the absorption coefficient is α = 4πk/λ, and the reflectance face on is |(√ε − 1)/(√ε + 1)|². In the table n, k and α are those of the mean of the tensor's diagonal, and R is the mean over its three principal polarisations.

| Energy (eV) | ε₁ xx | ε₁ yy | ε₁ zz | ε₁ xy | ε₁ xz | ε₁ yz | ε₂ xx | ε₂ yy | ε₂ zz | ε₂ xy | ε₂ xz | ε₂ yz | n | k | α (1/µm) | R (%) |
| --- | --- | --- | --- | --- | --- | --- | --- | --- | --- | --- | --- | --- | --- | --- | --- | --- |
| 0.0 | 7.07 | 7.57 | 6.90 | 0.01 | -0.13 | 0.00 | 0.00 | 0.00 | 0.00 | 0.00 | 0.00 | 0.00 | 2.680 | 0.000 | 0.00 | 20.8 |
| 0.5 | 7.15 | 7.67 | 6.96 | 0.02 | -0.13 | 0.00 | 0.00 | 0.00 | 0.00 | 0.00 | 0.00 | 0.00 | 2.695 | 0.000 | 0.00 | 21.0 |
| 0.9 | 7.35 | 7.92 | 7.11 | 0.02 | -0.12 | 0.00 | 0.00 | 0.00 | 0.00 | 0.00 | 0.00 | 0.00 | 2.731 | 0.000 | 0.00 | 21.5 |
| 1.0 | 7.43 | 8.01 | 7.16 | 0.02 | -0.12 | 0.00 | 0.00 | 0.00 | 0.00 | 0.00 | 0.00 | 0.00 | 2.745 | 0.000 | 0.00 | 21.7 |
| 1.1 | 7.51 | 8.12 | 7.22 | 0.02 | -0.11 | 0.00 | 0.00 | 0.00 | 0.00 | 0.00 | 0.00 | 0.00 | 2.760 | 0.000 | 0.00 | 21.9 |
| 1.2 | 7.61 | 8.25 | 7.29 | 0.02 | -0.11 | 0.00 | 0.00 | 0.00 | 0.00 | 0.00 | 0.00 | 0.00 | 2.778 | 0.000 | 0.00 | 22.1 |
| 1.3 | 7.72 | 8.40 | 7.38 | 0.02 | -0.10 | 0.00 | 0.00 | 0.00 | 0.00 | 0.00 | 0.00 | 0.00 | 2.799 | 0.000 | 0.00 | 22.4 |
| 1.4 | 7.86 | 8.57 | 7.48 | 0.03 | -0.09 | 0.00 | 0.00 | 0.00 | 0.00 | 0.00 | 0.00 | 0.00 | 2.823 | 0.000 | 0.00 | 22.7 |
| 1.5 | 8.01 | 8.78 | 7.59 | 0.03 | -0.07 | 0.00 | 0.00 | 0.00 | 0.00 | 0.00 | 0.00 | 0.00 | 2.851 | 0.000 | 0.00 | 23.1 |
| 1.6 | 8.21 | 9.03 | 7.74 | 0.04 | -0.04 | 0.00 | 0.00 | 0.00 | 0.00 | 0.00 | 0.00 | 0.00 | 2.885 | 0.000 | 0.00 | 23.5 |
| 1.7 | 8.45 | 9.35 | 7.93 | 0.05 | 0.01 | 0.00 | 0.00 | 0.00 | 0.00 | 0.00 | 0.00 | 0.00 | 2.929 | 0.000 | 0.00 | 24.1 |
| 1.8 | 8.76 | 9.77 | 8.18 | 0.07 | 0.07 | 0.00 | 0.00 | 0.00 | 0.00 | 0.00 | 0.00 | 0.00 | 2.984 | 0.000 | 0.00 | 24.7 |
| 1.9 | 9.11 | 10.36 | 8.47 | 0.11 | 0.13 | 0.02 | 0.15 | 0.16 | 0.23 | 0.05 | 0.17 | 0.00 | 3.052 | 0.030 | 0.57 | 25.6 |
| 2.0 | 9.52 | 10.96 | 8.60 | 0.07 | 0.07 | 0.01 | 0.34 | 0.59 | 0.51 | 0.15 | 0.35 | 0.01 | 3.114 | 0.077 | 1.56 | 26.4 |
| 2.1 | 10.04 | 11.50 | 8.73 | -0.01 | -0.05 | 0.01 | 0.60 | 1.04 | 0.51 | 0.14 | 0.37 | -0.02 | 3.179 | 0.113 | 2.40 | 27.1 |
| 2.2 | 10.49 | 12.02 | 9.29 | -0.11 | -0.06 | 0.11 | 1.20 | 1.85 | 0.66 | 0.23 | 0.42 | 0.00 | 3.261 | 0.190 | 4.23 | 28.2 |
| 2.3 | 10.86 | 12.23 | 9.85 | -0.44 | -0.13 | 0.11 | 1.79 | 2.36 | 1.43 | -0.03 | 0.60 | 0.18 | 3.325 | 0.280 | 6.53 | 29.1 |
| 2.4 | 10.99 | 13.29 | 9.71 | -0.06 | -0.50 | -0.08 | 2.88 | 3.13 | 2.58 | -0.55 | 0.74 | 0.25 | 3.393 | 0.422 | 10.26 | 30.2 |
| 2.5 | 10.54 | 14.16 | 8.95 | 0.42 | -0.87 | -0.18 | 3.39 | 5.15 | 3.26 | -0.20 | 0.39 | 0.29 | 3.399 | 0.579 | 14.67 | 30.6 |
| 2.6 | 10.74 | 13.49 | 8.20 | 0.42 | -0.77 | -0.61 | 3.81 | 8.77 | 3.30 | 0.02 | 0.04 | 0.16 | 3.380 | 0.783 | 20.63 | 31.2 |
| 2.7 | 10.73 | 9.17 | 7.90 | 0.48 | -0.54 | -0.55 | 4.89 | 10.30 | 3.34 | 0.44 | -0.06 | -0.47 | 3.194 | 0.967 | 26.46 | 31.1 |
| 2.8 | 10.00 | 6.84 | 7.31 | -0.03 | -0.53 | -0.12 | 5.98 | 7.93 | 3.35 | 0.82 | 0.16 | -0.58 | 2.995 | 0.961 | 27.26 | 29.2 |
| 2.9 | 8.78 | 7.18 | 6.78 | -0.73 | -0.87 | 0.16 | 6.39 | 6.33 | 3.11 | 0.52 | -0.07 | -0.62 | 2.900 | 0.910 | 26.75 | 27.6 |
| 3.0 | 8.31 | 7.89 | 6.42 | -0.76 | -0.50 | 0.54 | 6.27 | 6.51 | 2.48 | -0.24 | -0.44 | -0.29 | 2.884 | 0.882 | 26.80 | 27.1 |
| 3.1 | 7.15 | 6.85 | 6.57 | -0.22 | -0.39 | 0.32 | 7.01 | 6.83 | 1.72 | -0.52 | -0.18 | 0.11 | 2.780 | 0.933 | 29.32 | 26.9 |
| 3.2 | 5.64 | 7.04 | 7.28 | -0.02 | -0.39 | 0.11 | 5.71 | 5.15 | 1.36 | -0.34 | -0.30 | 0.02 | 2.688 | 0.757 | 24.56 | 25.0 |
| 3.3 | 6.05 | 9.10 | 7.76 | 0.23 | -0.30 | 0.13 | 4.53 | 5.86 | 1.62 | -0.49 | -0.26 | -0.08 | 2.851 | 0.702 | 23.48 | 25.8 |
| 3.4 | 6.26 | 8.73 | 7.90 | 0.62 | -0.22 | 0.33 | 4.16 | 8.22 | 1.83 | 0.13 | -0.28 | -0.10 | 2.882 | 0.822 | 28.32 | 26.9 |
| 3.5 | 6.77 | 6.80 | 7.94 | 0.02 | -0.16 | 0.36 | 3.29 | 8.94 | 1.87 | 0.47 | -0.19 | 0.34 | 2.806 | 0.838 | 29.71 | 26.8 |
| 3.6 | 8.32 | 5.98 | 8.19 | -0.24 | -0.13 | -0.20 | 3.17 | 8.17 | 1.82 | 0.16 | -0.21 | 0.31 | 2.845 | 0.771 | 28.12 | 27.4 |
| 3.7 | 9.48 | 5.62 | 8.46 | -0.08 | 0.01 | -0.06 | 4.42 | 8.80 | 1.93 | 0.08 | -0.12 | -0.19 | 2.932 | 0.861 | 32.30 | 29.1 |
| 3.8 | 9.84 | 3.81 | 8.88 | -0.42 | -0.02 | 0.27 | 6.01 | 8.44 | 2.08 | 0.28 | 0.12 | 0.02 | 2.901 | 0.950 | 36.60 | 30.2 |
| 3.9 | 8.90 | 3.55 | 9.05 | -0.68 | -0.24 | 0.12 | 7.99 | 6.99 | 2.67 | -0.44 | 0.14 | 0.21 | 2.867 | 1.026 | 40.54 | 29.9 |
| 4.0 | 7.14 | 3.77 | 8.81 | 0.02 | -0.21 | 0.00 | 8.20 | 6.63 | 2.78 | -0.86 | 0.03 | 0.20 | 2.774 | 1.058 | 42.91 | 29.1 |
| 4.1 | 6.36 | 3.48 | 9.11 | 0.63 | -0.18 | -0.10 | 7.88 | 6.22 | 2.63 | -0.41 | 0.07 | 0.11 | 2.715 | 1.028 | 42.70 | 28.7 |
| 4.2 | 6.02 | 3.74 | 9.60 | 0.40 | -0.02 | -0.01 | 7.52 | 5.40 | 3.00 | 0.23 | 0.07 | 0.00 | 2.721 | 0.975 | 41.50 | 27.9 |
| 4.3 | 6.03 | 4.43 | 9.71 | -0.07 | 0.09 | 0.06 | 7.49 | 5.14 | 3.47 | 0.01 | 0.51 | 0.07 | 2.768 | 0.969 | 42.23 | 27.8 |
| 4.4 | 6.33 | 5.22 | 9.97 | 0.23 | -0.32 | 0.08 | 8.02 | 5.36 | 3.79 | -0.29 | 0.87 | 0.16 | 2.859 | 1.001 | 44.63 | 28.9 |
| 4.5 | 5.36 | 5.52 | 10.08 | 0.53 | -0.83 | -0.02 | 9.44 | 6.41 | 4.47 | 0.07 | 0.88 | 0.34 | 2.891 | 1.171 | 53.41 | 31.2 |
| 4.6 | 3.41 | 4.78 | 9.94 | 0.24 | -1.28 | -0.35 | 9.39 | 7.04 | 4.88 | 0.31 | 0.60 | 0.36 | 2.772 | 1.281 | 59.72 | 32.1 |
| 4.7 | 1.98 | 4.23 | 9.87 | 0.20 | -1.41 | -0.65 | 8.34 | 6.94 | 5.25 | 0.26 | 0.20 | 0.01 | 2.650 | 1.291 | 61.49 | 31.9 |
| 4.8 | 1.72 | 4.15 | 9.97 | 0.06 | -1.47 | -0.54 | 6.43 | 6.72 | 5.47 | 0.44 | -0.05 | -0.47 | 2.591 | 1.197 | 58.24 | 30.2 |
| 4.9 | 2.78 | 4.29 | 10.22 | -0.18 | -1.51 | -0.17 | 5.75 | 7.04 | 6.12 | 0.33 | -0.34 | -0.76 | 2.674 | 1.178 | 58.52 | 29.5 |
| 5.0 | 3.23 | 4.00 | 10.03 | -0.24 | -1.49 | 0.31 | 5.89 | 7.34 | 6.92 | 0.18 | -0.65 | -0.77 | 2.702 | 1.243 | 63.00 | 30.1 |
| 5.1 | 3.32 | 3.70 | 9.54 | -0.19 | -1.38 | 0.74 | 6.04 | 8.02 | 7.43 | 0.09 | -0.99 | -0.55 | 2.699 | 1.328 | 68.64 | 30.9 |
| 5.2 | 3.47 | 2.48 | 9.38 | -0.18 | -1.14 | 1.00 | 6.15 | 8.11 | 7.40 | 0.02 | -1.28 | -0.04 | 2.642 | 1.367 | 72.03 | 31.3 |
| 5.3 | 3.33 | 2.02 | 9.97 | -0.15 | -0.83 | 0.83 | 6.53 | 7.63 | 8.10 | 0.09 | -1.53 | 0.53 | 2.656 | 1.397 | 75.03 | 31.8 |
| 5.4 | 3.06 | 1.39 | 9.47 | -0.27 | -0.24 | 0.40 | 6.66 | 7.54 | 9.52 | -0.10 | -1.67 | 0.75 | 2.627 | 1.505 | 82.35 | 32.9 |
| 5.5 | 2.71 | 0.93 | 8.60 | 0.04 | 0.27 | 0.12 | 6.82 | 6.70 | 10.12 | -0.11 | -1.20 | 0.75 | 2.545 | 1.548 | 86.28 | 33.0 |
| 5.6 | 2.25 | 1.00 | 7.76 | -0.06 | 0.18 | -0.18 | 6.69 | 6.27 | 10.63 | 0.18 | -0.68 | 0.71 | 2.485 | 1.583 | 89.83 | 32.9 |
| 5.7 | 2.06 | 1.10 | 7.07 | -0.37 | -0.18 | -0.32 | 6.56 | 5.84 | 10.87 | 0.07 | -0.56 | 0.49 | 2.438 | 1.591 | 91.92 | 32.5 |
| 5.8 | 1.69 | 1.42 | 6.29 | -0.37 | -0.37 | -0.35 | 6.48 | 5.80 | 11.26 | -0.22 | -0.80 | 0.46 | 2.406 | 1.631 | 95.85 | 32.6 |
| 5.9 | 1.44 | 1.35 | 5.41 | -0.18 | -0.15 | -0.58 | 6.19 | 6.17 | 11.44 | -0.40 | -1.11 | 0.38 | 2.359 | 1.682 | 100.55 | 33.0 |
| 6.0 | 1.30 | 0.80 | 4.57 | 0.00 | 0.16 | -0.69 | 5.94 | 6.16 | 11.42 | -0.39 | -0.97 | 0.03 | 2.277 | 1.721 | 104.67 | 33.4 |
| 6.1 | 1.24 | 0.57 | 3.78 | 0.17 | 0.23 | -0.49 | 5.75 | 5.88 | 11.42 | -0.36 | -0.91 | -0.22 | 2.210 | 1.739 | 107.49 | 33.3 |
| 6.2 | 1.17 | 0.24 | 2.87 | 0.26 | 0.48 | -0.38 | 5.56 | 5.78 | 11.17 | -0.20 | -0.68 | -0.25 | 2.129 | 1.762 | 110.71 | 33.6 |
| 6.3 | 1.20 | -0.11 | 2.25 | 0.21 | 0.35 | -0.24 | 5.59 | 5.34 | 10.72 | -0.12 | -0.32 | -0.45 | 2.051 | 1.759 | 112.33 | 33.7 |
| 6.4 | 0.84 | -0.24 | 1.86 | 0.26 | 0.04 | 0.16 | 5.63 | 4.86 | 10.47 | -0.10 | -0.24 | -0.33 | 1.982 | 1.762 | 114.31 | 33.8 |
| 6.5 | 0.49 | -0.21 | 0.96 | 0.26 | -0.13 | 0.08 | 5.37 | 4.34 | 10.18 | 0.01 | -0.41 | 0.05 | 1.878 | 1.765 | 116.27 | 33.7 |
| 6.6 | 0.30 | 0.05 | 0.71 | 0.22 | -0.12 | -0.15 | 4.94 | 3.94 | 9.13 | 0.02 | -0.54 | -0.06 | 1.784 | 1.682 | 112.54 | 32.0 |
| 6.7 | 0.22 | 0.28 | 0.95 | 0.26 | -0.09 | 0.02 | 4.51 | 3.74 | 8.98 | 0.09 | -0.66 | -0.18 | 1.768 | 1.625 | 110.34 | 30.6 |
| 6.8 | 0.49 | 0.64 | 0.59 | 0.20 | 0.10 | 0.06 | 4.03 | 3.48 | 8.87 | 0.18 | -0.71 | 0.05 | 1.742 | 1.568 | 108.08 | 28.7 |
| 6.9 | 0.84 | 1.17 | 0.36 | 0.12 | 0.15 | -0.14 | 4.06 | 3.79 | 8.66 | 0.22 | -0.56 | 0.04 | 1.782 | 1.545 | 108.03 | 28.1 |
| 7.0 | 0.80 | 0.83 | -0.03 | 0.04 | 0.09 | -0.19 | 4.15 | 4.32 | 8.43 | 0.18 | -0.55 | -0.07 | 1.760 | 1.601 | 113.60 | 29.6 |
| 7.1 | 0.68 | 0.46 | -0.48 | 0.06 | 0.10 | -0.14 | 4.01 | 4.00 | 7.96 | 0.16 | -0.53 | -0.21 | 1.666 | 1.598 | 115.01 | 29.7 |
| 7.2 | 0.73 | 0.59 | -0.49 | 0.04 | 0.07 | 0.04 | 3.71 | 3.81 | 7.17 | 0.21 | -0.58 | -0.21 | 1.610 | 1.521 | 110.97 | 28.2 |
| 7.3 | 1.07 | 0.60 | -0.03 | -0.02 | 0.14 | 0.05 | 3.56 | 3.88 | 6.85 | 0.25 | -0.54 | -0.06 | 1.634 | 1.457 | 107.81 | 26.9 |
| 7.4 | 1.32 | 0.40 | 0.18 | -0.13 | -0.03 | -0.02 | 3.71 | 3.84 | 6.99 | 0.24 | -0.51 | -0.08 | 1.661 | 1.459 | 109.41 | 27.0 |
| 7.5 | 1.48 | 0.31 | 0.11 | -0.19 | -0.07 | -0.01 | 4.00 | 3.59 | 7.17 | 0.18 | -0.80 | -0.09 | 1.672 | 1.472 | 111.89 | 27.3 |
| 7.6 | 1.17 | 0.38 | -0.26 | -0.26 | 0.22 | 0.00 | 4.43 | 3.40 | 7.38 | 0.13 | -0.93 | -0.12 | 1.662 | 1.526 | 117.58 | 28.3 |
| 7.7 | 0.71 | 0.46 | -0.83 | -0.32 | 0.39 | 0.07 | 4.30 | 3.34 | 7.10 | 0.00 | -0.79 | -0.14 | 1.585 | 1.549 | 120.91 | 28.9 |
| 7.8 | 0.53 | 0.48 | -0.94 | -0.29 | 0.40 | 0.14 | 4.06 | 3.26 | 6.72 | -0.14 | -0.72 | -0.06 | 1.534 | 1.526 | 120.62 | 28.6 |
| 7.9 | 0.47 | 0.55 | -1.16 | -0.19 | 0.46 | 0.07 | 3.87 | 3.21 | 6.56 | -0.30 | -0.72 | 0.06 | 1.500 | 1.515 | 121.32 | 28.4 |
| 8.0 | 0.38 | 0.59 | -1.42 | 0.03 | 0.56 | -0.03 | 3.66 | 3.23 | 6.14 | -0.34 | -0.67 | 0.02 | 1.448 | 1.499 | 121.56 | 28.3 |
| 8.1 | 0.51 | 0.51 | -1.32 | 0.21 | 0.62 | -0.05 | 3.41 | 3.29 | 5.70 | -0.24 | -0.61 | -0.05 | 1.421 | 1.455 | 119.43 | 27.6 |
| 8.2 | 0.64 | 0.37 | -1.29 | 0.27 | 0.67 | 0.01 | 3.46 | 3.21 | 5.63 | -0.05 | -0.57 | -0.11 | 1.416 | 1.449 | 120.41 | 27.7 |
| 8.3 | 0.50 | 0.26 | -1.39 | 0.22 | 0.78 | 0.07 | 3.45 | 3.05 | 5.39 | 0.08 | -0.48 | -0.05 | 1.371 | 1.446 | 121.65 | 28.0 |
| 8.4 | 0.48 | 0.26 | -1.45 | 0.11 | 0.82 | 0.05 | 3.23 | 2.83 | 5.20 | 0.16 | -0.30 | -0.01 | 1.327 | 1.414 | 120.35 | 27.5 |
| 8.5 | 0.60 | 0.32 | -1.51 | 0.02 | 0.72 | 0.01 | 3.14 | 2.64 | 4.89 | 0.10 | -0.14 | 0.00 | 1.297 | 1.371 | 118.13 | 26.7 |
| 8.6 | 0.67 | 0.48 | -1.39 | 0.07 | 0.65 | -0.03 | 3.06 | 2.49 | 4.63 | 0.06 | -0.20 | -0.03 | 1.287 | 1.318 | 114.91 | 25.4 |
| 8.7 | 0.85 | 0.64 | -1.28 | 0.08 | 0.77 | 0.00 | 3.09 | 2.46 | 4.62 | 0.16 | -0.13 | -0.09 | 1.315 | 1.289 | 113.63 | 24.7 |
| 8.8 | 0.79 | 0.75 | -1.49 | -0.02 | 0.73 | 0.06 | 3.29 | 2.47 | 4.54 | 0.21 | 0.09 | -0.11 | 1.313 | 1.307 | 116.61 | 25.4 |
| 8.9 | 0.63 | 0.83 | -1.52 | -0.10 | 0.57 | 0.13 | 3.18 | 2.48 | 4.26 | 0.18 | 0.17 | -0.08 | 1.282 | 1.290 | 116.37 | 25.3 |
| 9.0 | 0.76 | 0.92 | -1.59 | -0.18 | 0.42 | 0.17 | 3.17 | 2.56 | 4.11 | 0.15 | 0.18 | 0.00 | 1.286 | 1.274 | 116.25 | 25.2 |
| 9.1 | 0.59 | 0.86 | -1.65 | -0.22 | 0.32 | 0.13 | 3.32 | 2.65 | 3.79 | 0.02 | 0.10 | 0.10 | 1.263 | 1.288 | 118.83 | 26.1 |
| 9.2 | 0.39 | 0.84 | -1.59 | -0.12 | 0.33 | 0.04 | 3.11 | 2.58 | 3.53 | -0.04 | 0.00 | 0.12 | 1.215 | 1.265 | 117.94 | 25.9 |
| 9.3 | 0.51 | 0.94 | -1.52 | -0.10 | 0.40 | -0.01 | 2.95 | 2.63 | 3.25 | 0.01 | 0.03 | 0.07 | 1.208 | 1.217 | 114.76 | 25.2 |
| 9.4 | 0.50 | 0.88 | -1.34 | -0.15 | 0.37 | 0.02 | 3.00 | 2.79 | 3.00 | -0.04 | 0.10 | 0.05 | 1.213 | 1.208 | 115.06 | 25.2 |
| 9.5 | 0.48 | 0.65 | -1.09 | -0.10 | 0.31 | -0.01 | 2.89 | 2.80 | 2.87 | -0.10 | 0.11 | 0.10 | 1.197 | 1.191 | 114.71 | 24.5 |
| 9.6 | 0.55 | 0.57 | -0.97 | -0.04 | 0.26 | -0.09 | 2.93 | 2.62 | 2.93 | -0.07 | 0.10 | 0.08 | 1.199 | 1.177 | 114.54 | 23.8 |
| 9.7 | 0.43 | 0.58 | -1.04 | -0.05 | 0.23 | -0.10 | 3.04 | 2.55 | 2.83 | -0.03 | 0.07 | 0.00 | 1.183 | 1.186 | 116.58 | 24.3 |
| 9.8 | 0.20 | 0.56 | -0.95 | -0.06 | 0.20 | -0.04 | 2.93 | 2.45 | 2.57 | -0.06 | 0.06 | -0.05 | 1.137 | 1.165 | 115.74 | 24.2 |
| 9.9 | 0.19 | 0.62 | -0.68 | -0.03 | 0.15 | 0.02 | 2.74 | 2.35 | 2.46 | -0.04 | 0.02 | 0.01 | 1.132 | 1.111 | 111.49 | 22.4 |
| 10.0 | 0.10 | 0.65 | -0.53 | -0.09 | 0.16 | -0.06 | 2.68 | 2.40 | 2.51 | -0.04 | -0.06 | 0.06 | 1.142 | 1.108 | 112.33 | 22.0 |
| 10.1 | 0.08 | 0.55 | -0.43 | -0.07 | 0.23 | -0.09 | 2.40 | 2.32 | 2.54 | -0.11 | -0.11 | -0.01 | 1.115 | 1.086 | 111.13 | 21.4 |
| 10.2 | 0.19 | 0.63 | -0.44 | -0.01 | 0.27 | -0.07 | 2.31 | 2.18 | 2.60 | -0.14 | -0.07 | -0.04 | 1.116 | 1.058 | 109.42 | 20.5 |
| 10.3 | 0.18 | 0.72 | -0.44 | 0.07 | 0.28 | -0.07 | 2.18 | 2.18 | 2.51 | -0.12 | -0.09 | -0.03 | 1.107 | 1.035 | 108.00 | 20.1 |
| 10.4 | 0.28 | 0.73 | -0.39 | 0.08 | 0.37 | -0.09 | 2.04 | 2.20 | 2.48 | -0.02 | -0.05 | -0.08 | 1.108 | 1.010 | 106.42 | 19.5 |
| 10.5 | 0.39 | 0.73 | -0.30 | 0.03 | 0.34 | -0.03 | 1.90 | 2.19 | 2.43 | 0.02 | 0.05 | -0.12 | 1.110 | 0.980 | 104.24 | 18.5 |
| 10.6 | 0.60 | 0.70 | -0.28 | -0.02 | 0.27 | -0.01 | 1.86 | 2.17 | 2.52 | 0.03 | 0.04 | -0.10 | 1.130 | 0.966 | 103.83 | 17.7 |
| 10.7 | 0.72 | 0.68 | -0.41 | -0.08 | 0.26 | 0.01 | 1.95 | 2.07 | 2.48 | -0.01 | 0.03 | -0.13 | 1.122 | 0.964 | 104.55 | 17.9 |
| 10.8 | 0.74 | 0.81 | -0.39 | -0.09 | 0.25 | 0.09 | 1.97 | 2.00 | 2.29 | -0.08 | -0.03 | -0.13 | 1.120 | 0.933 | 102.08 | 17.4 |
| 10.9 | 0.77 | 0.83 | -0.29 | -0.04 | 0.34 | 0.12 | 1.97 | 2.03 | 2.22 | -0.13 | -0.03 | -0.03 | 1.130 | 0.917 | 101.33 | 17.0 |
| 11.0 | 0.84 | 0.89 | -0.21 | -0.02 | 0.38 | 0.05 | 1.93 | 2.02 | 2.19 | -0.14 | 0.03 | 0.01 | 1.144 | 0.895 | 99.77 | 16.4 |
| 11.1 | 0.98 | 0.88 | -0.18 | 0.04 | 0.38 | 0.04 | 1.94 | 2.09 | 2.19 | -0.19 | 0.10 | -0.02 | 1.164 | 0.891 | 100.23 | 16.2 |
| 11.2 | 1.06 | 0.83 | -0.15 | 0.13 | 0.34 | 0.05 | 2.11 | 2.01 | 2.16 | -0.16 | 0.16 | 0.00 | 1.173 | 0.893 | 101.41 | 16.2 |
| 11.3 | 0.94 | 0.91 | -0.16 | 0.19 | 0.27 | 0.02 | 2.19 | 1.97 | 2.08 | -0.11 | 0.18 | -0.02 | 1.166 | 0.892 | 102.20 | 16.3 |
| 11.4 | 0.96 | 0.99 | -0.04 | 0.21 | 0.22 | 0.04 | 2.14 | 1.97 | 1.99 | 0.00 | 0.15 | -0.04 | 1.176 | 0.865 | 99.89 | 15.4 |
| 11.5 | 0.97 | 1.03 | 0.04 | 0.17 | 0.22 | 0.09 | 2.19 | 2.06 | 2.00 | 0.06 | 0.11 | -0.03 | 1.199 | 0.870 | 101.37 | 15.2 |
| 11.6 | 1.05 | 1.01 | 0.10 | 0.11 | 0.25 | 0.09 | 2.23 | 2.11 | 1.98 | 0.10 | 0.08 | 0.04 | 1.213 | 0.868 | 102.07 | 15.1 |
| 11.7 | 0.98 | 0.92 | 0.19 | 0.05 | 0.29 | 0.03 | 2.44 | 2.18 | 1.96 | 0.10 | 0.10 | 0.10 | 1.223 | 0.896 | 106.21 | 15.6 |
| 11.8 | 0.79 | 0.84 | 0.32 | 0.03 | 0.33 | -0.06 | 2.43 | 2.05 | 1.99 | 0.08 | 0.14 | 0.05 | 1.205 | 0.895 | 107.07 | 15.4 |
| 12.0 | 0.59 | 0.93 | 0.40 | -0.02 | 0.29 | -0.03 | 2.30 | 1.99 | 2.15 | 0.02 | 0.27 | -0.04 | 1.200 | 0.893 | 108.62 | 15.3 |
| 12.5 | 0.61 | 1.00 | 0.00 | 0.00 | 0.08 | 0.02 | 2.07 | 2.28 | 2.37 | 0.04 | 0.35 | -0.05 | 1.192 | 0.939 | 119.02 | 16.5 |
| 13.0 | 0.61 | 0.69 | -0.14 | 0.07 | -0.15 | 0.14 | 1.96 | 2.05 | 2.08 | 0.00 | 0.28 | 0.03 | 1.108 | 0.916 | 120.72 | 16.5 |
| 13.5 | 0.70 | 0.48 | -0.15 | -0.04 | -0.16 | 0.01 | 1.77 | 1.84 | 1.93 | 0.05 | 0.06 | 0.09 | 1.054 | 0.875 | 119.71 | 15.9 |
| 14.0 | 1.01 | 0.70 | 0.03 | 0.00 | -0.09 | 0.00 | 1.92 | 1.75 | 1.57 | -0.01 | -0.09 | -0.01 | 1.100 | 0.794 | 112.61 | 13.8 |
| 14.5 | 0.86 | 0.98 | 0.09 | -0.02 | -0.01 | -0.02 | 1.88 | 1.73 | 1.46 | 0.00 | -0.06 | -0.01 | 1.107 | 0.763 | 112.13 | 12.8 |
| 15.0 | 0.58 | 0.73 | 0.36 | -0.02 | -0.03 | 0.03 | 2.01 | 1.88 | 1.45 | -0.03 | -0.05 | 0.03 | 1.100 | 0.809 | 123.04 | 13.3 |
| 15.5 | 0.65 | 0.72 | 0.28 | 0.06 | 0.08 | 0.01 | 1.80 | 2.01 | 1.49 | -0.01 | -0.05 | 0.03 | 1.095 | 0.807 | 126.72 | 13.4 |
| 16.0 | 0.37 | 0.34 | 0.35 | 0.07 | 0.13 | -0.03 | 1.65 | 1.65 | 1.45 | 0.01 | 0.04 | 0.04 | 0.994 | 0.796 | 129.14 | 13.8 |
| 16.5 | 0.47 | 0.53 | 0.43 | 0.02 | -0.03 | -0.03 | 1.64 | 1.49 | 1.46 | 0.02 | 0.05 | -0.01 | 1.018 | 0.750 | 125.45 | 12.2 |
| 17.0 | 0.57 | 0.56 | 0.35 | 0.01 | -0.04 | -0.03 | 1.77 | 1.46 | 1.49 | -0.01 | -0.02 | -0.02 | 1.036 | 0.760 | 130.96 | 12.3 |
| 17.5 | 0.45 | 0.66 | 0.29 | -0.02 | -0.05 | 0.00 | 1.46 | 1.40 | 1.37 | -0.04 | -0.01 | -0.02 | 0.988 | 0.714 | 126.57 | 11.6 |
| 18.0 | 0.51 | 0.77 | 0.32 | 0.02 | 0.00 | 0.05 | 1.34 | 1.49 | 1.31 | -0.01 | -0.09 | -0.01 | 1.002 | 0.688 | 125.60 | 10.8 |
| 18.5 | 0.57 | 0.78 | 0.32 | -0.01 | 0.04 | 0.03 | 1.42 | 1.56 | 1.26 | 0.05 | -0.07 | 0.01 | 1.018 | 0.694 | 130.04 | 10.9 |
| 19.0 | 0.57 | 0.59 | 0.41 | -0.01 | 0.10 | 0.03 | 1.47 | 1.70 | 1.20 | 0.01 | -0.05 | 0.06 | 1.017 | 0.716 | 137.85 | 11.3 |
| 19.5 | 0.52 | 0.61 | 0.40 | -0.02 | 0.11 | -0.04 | 1.49 | 1.60 | 1.19 | 0.02 | 0.04 | 0.00 | 1.007 | 0.709 | 140.13 | 11.2 |
| 20.0 | 0.38 | 0.37 | 0.42 | -0.03 | 0.11 | 0.02 | 1.44 | 1.60 | 1.24 | 0.00 | 0.05 | -0.05 | 0.966 | 0.738 | 149.65 | 12.4 |
| 20.5 | 0.46 | 0.39 | 0.49 | -0.01 | 0.07 | 0.00 | 1.44 | 1.58 | 1.26 | -0.02 | 0.12 | 0.03 | 0.985 | 0.724 | 150.48 | 11.8 |
| 21.0 | 0.40 | 0.12 | 0.43 | 0.00 | -0.01 | 0.02 | 1.46 | 1.48 | 1.38 | -0.07 | 0.14 | 0.05 | 0.947 | 0.760 | 161.77 | 13.4 |
| 21.5 | 0.11 | 0.24 | 0.27 | 0.02 | -0.05 | -0.04 | 1.42 | 1.41 | 1.40 | 0.02 | 0.02 | 0.01 | 0.905 | 0.780 | 170.02 | 14.6 |
| 22.0 | 0.03 | -0.03 | 0.17 | 0.01 | -0.03 | -0.05 | 1.31 | 1.32 | 1.29 | -0.01 | 0.05 | 0.01 | 0.825 | 0.791 | 176.29 | 16.6 |
| 22.5 | 0.08 | 0.11 | 0.05 | 0.01 | -0.04 | 0.01 | 1.11 | 1.21 | 1.23 | 0.00 | -0.02 | -0.03 | 0.796 | 0.744 | 169.76 | 15.8 |
| 23.0 | 0.18 | 0.21 | 0.06 | -0.01 | 0.04 | -0.02 | 0.98 | 1.12 | 1.14 | 0.01 | 0.02 | 0.01 | 0.788 | 0.684 | 159.51 | 14.0 |
| 23.5 | 0.26 | 0.17 | 0.07 | 0.02 | -0.05 | -0.04 | 0.98 | 1.09 | 1.00 | 0.01 | 0.04 | -0.03 | 0.776 | 0.661 | 157.51 | 13.7 |
| 24.0 | 0.26 | 0.19 | 0.00 | 0.01 | -0.01 | 0.00 | 1.01 | 1.06 | 0.97 | 0.00 | 0.02 | -0.02 | 0.767 | 0.661 | 160.76 | 14.0 |
| 24.5 | 0.26 | 0.11 | 0.11 | -0.02 | -0.05 | -0.01 | 1.05 | 1.09 | 0.87 | -0.03 | 0.01 | 0.01 | 0.767 | 0.656 | 162.79 | 13.8 |
| 25.0 | 0.09 | 0.07 | 0.04 | -0.01 | 0.04 | 0.02 | 1.01 | 0.93 | 0.87 | 0.01 | -0.07 | -0.02 | 0.709 | 0.660 | 167.28 | 15.5 |

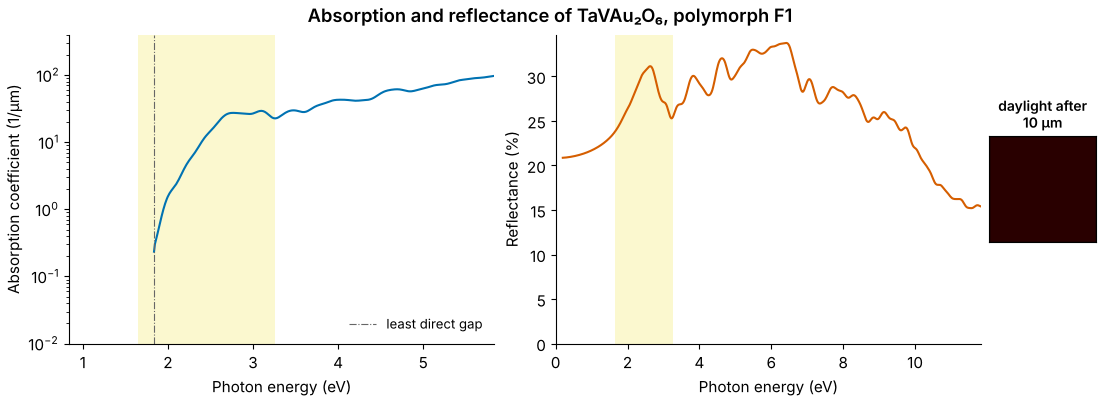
The absorption coefficient of the mean permittivity (left), and the reflectance face on as a mean over polarisations, smoothed by 0.05 eV (middle), moved up by 0.68 eV to HSE06's gap. Yellow marks the visible range. The square is the colour of daylight after 10 µm of the crystal, with no loss to reflection.

Daylight that has passed 10 µm of the crystal has the CIELAB coordinates L* 3, a* 22, b* 5, which is dark purple-red. With no shift it has L* 0, a* 0, b* 0, which is black. Daylight and the eye are the CIE's standards, D65 and the observer of 1931.

These are the most prominent peaks of the mean ε₂ between bands below 12 eV, after smoothing by 0.1 eV. The shares are those of the transitions within 0.25 eV of each, by the shells on which they start and end.

| Energy (eV) | ε₂ | Largest shares |
| --- | --- | --- |
| 2.74 | 5.73 | Au d → V d 42%, Au d → O p 12% and O p → V d 10% |
| 5.88 | 7.86 | O p → V d 21%, Au d → V d 18% and Au d → Ta d 9% |

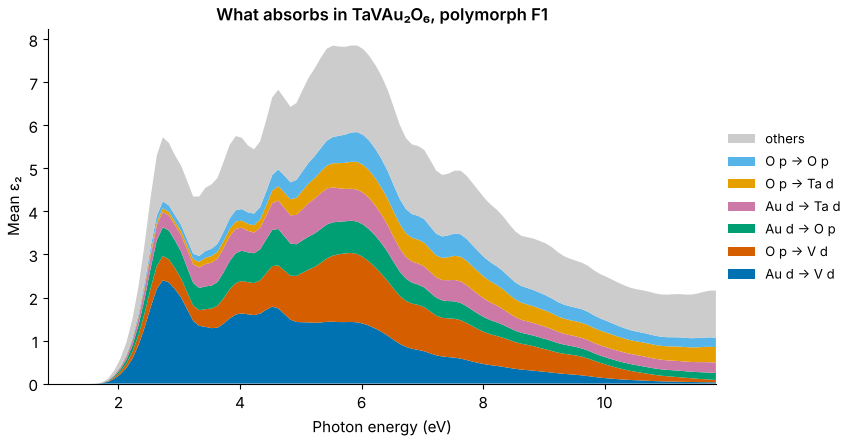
The mean ε₂, moved up by 0.68 eV to HSE06's gap, smoothed by 0.1 eV and split by the shells on which its transitions start and end. The shares are those at the coarser mesh's points, by the states' weights in the atoms' spheres.

#### Energy loss and films

A fast electron loses energy in proportion to −Im(1/ε), which peaks at a plasmon, where ε₁ passes through zero. A peak at which ε₁ stays far from zero comes from transitions between bands, and the main plasmon can lie above the range shown. Local fields, which are left out, move such peaks, and transitions above 30 eV count here only by their static part. The curve is highest near the end of its range, and isn't reliable there, since local fields can damp such a rise strongly and the calculated bands are running out.

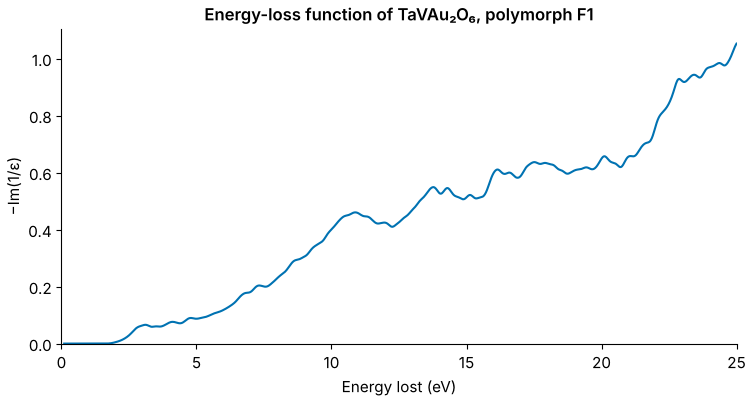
The loss function of the mean permittivity, as fast electrons would see it at small angles, moved up by 0.68 eV to HSE06's gap, smoothed by 0.1 eV.

A free-standing film of thickness d passes the share |(1 − r²) e^(iδ) / (1 − r² e^(2iδ))|² of the light, with r = (√ε − 1)/(√ε + 1) and δ = 2π √ε d/λ. The table gives it in %, for the mean permittivity.

| Wavelength (nm) | 50 nm | 200 nm | 1000 nm |
| --- | --- | --- | --- |
| 193 | 0.3 | 0.0 | 0.0 |
| 248 | 2.6 | 0.0 | 0.0 |
| 355 | 14.5 | 0.2 | 0.0 |
| 405 | 14.1 | 0.2 | 0.0 |
| 486 | 19.8 | 1.5 | 0.0 |
| 589 | 30.8 | 37.3 | 4.6 |
| 656 | 34.9 | 65.7 | 30.6 |
| 1064 | 56.4 | 97.6 | 64.8 |
| 1550 | 72.5 | 52.7 | 42.0 |
| 2500 | 87.0 | 43.7 | 77.0 |

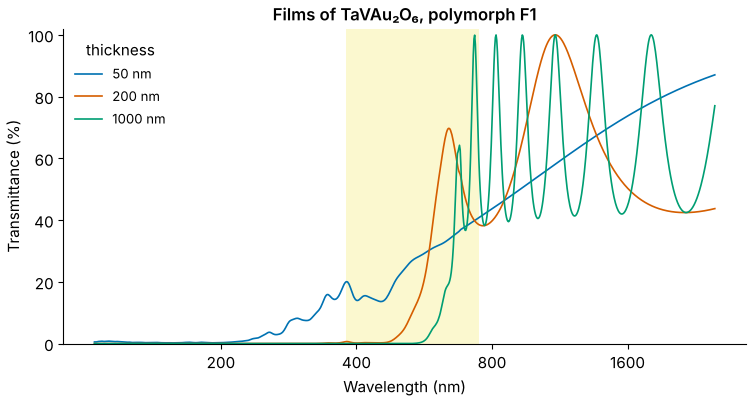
The transmittance of free-standing films of fine grains, with their interference fringes, moved up by 0.68 eV to HSE06's gap. Yellow marks the visible range.

#### Refractive index

Under the gap the principal indices are the roots of the tensor's eigenvalues, and the birefringence is the greatest less the least. The lattice's part, which lowers the index in the infrared, is left out.

| Wavelength (nm) | Least | Middle | Greatest | Mean | Birefringence |
| --- | --- | --- | --- | --- | --- |
| 1064 | 2.690 | 2.758 | 2.864 | 2.771 | 0.175 |
| 1550 | 2.647 | 2.710 | 2.800 | 2.719 | 0.153 |
| 2500 | 2.626 | 2.686 | 2.769 | 2.694 | 0.143 |
| 5000 | 2.617 | 2.676 | 2.756 | 2.683 | 0.139 |

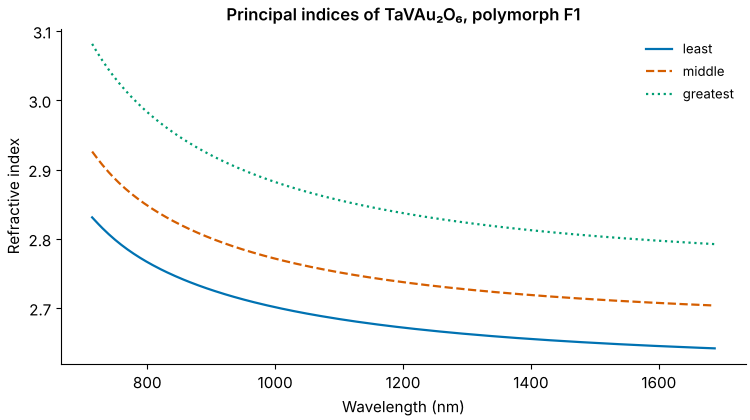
The three principal refractive indices where the crystal doesn't absorb by direct transitions, moved up by 0.68 eV to HSE06's gap. The lattice's part is left out.

Up to 1.38 eV the mean permittivity fits Sellmeier's form n² = 4.4133 + 2.7691 λ²/(λ² − 0.17292), with λ in µm, and misses by 3.7e-04 as a root mean square. From it come the group index, n − λ dn/dλ, and the dispersion of the group velocity, λ³/(2πc²) d²n/dλ². The lattice's part, which turns the dispersion negative in the infrared, is left out.

| Wavelength (nm) | Index | Group index | Dispersion (fs²/mm) |
| --- | --- | --- | --- |
| 1064 | 2.772 | 2.984 | 1460 |
| 1550 | 2.720 | 2.805 | 766 |
| 2500 | 2.695 | 2.725 | 413 |

#### Excitons

The gap is indirect, so this is the exciton between the two band edges, and not the one that light makes directly. The band structure's run gave the edges' curvatures along x, y and z, as inverse masses in units of the free electron's: 0.976, 4.756, 1.270 for holes and 0.908, 0.814, 0.824 for electrons. Their means are 2.334 and 0.849, so the reduced mass is μ = 1/(2.334 + 0.849) = 0.314. With the electronic permittivity ε = 7.18, the hydrogen model binds an exciton by 13.606 eV × μ/ε² = 83 meV, at a radius of 0.529 Å × ε/μ = 12.1 Å. The model leaves out the masses' anisotropy, and the lattice's own screening, which would lower the binding. kT at 300 K is 25.9 meV.

#### As a solar absorber

A film of thickness d with a mirror behind it absorbs the share 1 − exp(−2αd) of each energy in the standard spectrum AM1.5G (ASTM G173, 1000 W/m²), which gives its short-circuit current J. Its dark current is taken as the emission of a perfect absorber with its gap of 1.7152 eV, without spin–orbit coupling, at 300 K: J₀ = 2πq (kT)³ (x² + 2x + 2) exp(−x)/(h³c²) = 1.90e-23 mA/cm², with q the electron's charge and x the gap over kT. So a weak edge lowers the current, and isn't allowed to raise the open-circuit voltage, V = kT ln(J/J₀ + 1)/q. The efficiency is the greatest power on the diode's curve, J × V × the fill factor, over the sunlight's. All the sunlight above the gap would give 22.0 mA/cm² and 28.8%, which is Shockley and Queisser's limit. Defects, reflection and transport are left out.

| Thickness (nm) | J (mA/cm²) | Share of the light above the gap (%) | V (V) | Fill factor | Efficiency (%) |
| --- | --- | --- | --- | --- | --- |
| 50 | 9.23 | 42 | 1.410 | 0.910 | 11.8 |
| 100 | 11.70 | 53 | 1.416 | 0.910 | 15.1 |
| 200 | 13.86 | 63 | 1.420 | 0.910 | 17.9 |
| 500 | 16.23 | 74 | 1.424 | 0.910 | 21.0 |
| 1000 | 17.47 | 79 | 1.426 | 0.911 | 22.7 |
| 2000 | 18.21 | 83 | 1.427 | 0.911 | 23.7 |
| 5000 | 18.61 | 84 | 1.428 | 0.911 | 24.2 |

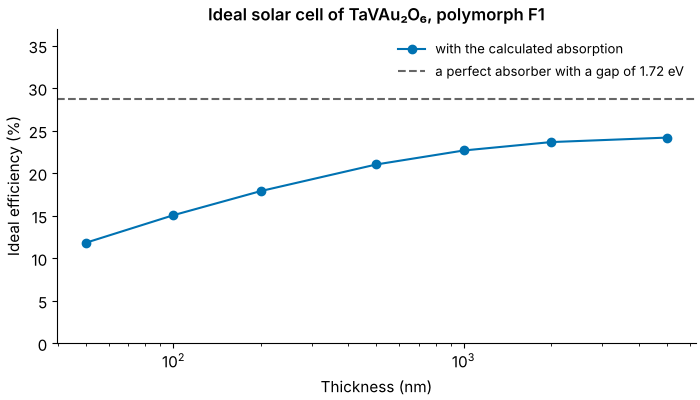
An ideal solar cell's efficiency against the film's thickness, with two passes of the light and a perfect absorber's dark current.

#### Error bars

Each value was found again from the coarser mesh's spectrum, and with the gap raised by its own error bar. Its error bar is the root of the sum of the two changes' squares. That covers the sampling of the Brillouin zone alone. The last column has each value with r²SCAN+rVV10's own gap, and so shows how much it hangs on the functional. Neither covers excitons, local fields or the lattice's motion.

|  | Finer mesh | Coarser mesh | Gap raised by its error bar | ± | With no shift |
| --- | --- | --- | --- | --- | --- |
| Mean electronic permittivity after the shift | 7.182 | 7.186 | 7.132 | 0.050 | 8.201 |
| Least principal permittivity | 6.831 | 6.829 | 6.788 | 0.043 | 7.699 |
| Greatest principal permittivity | 7.570 | 7.548 | 7.512 | 0.062 | 8.776 |
| Mean index at 1064 nm | 2.7705 | 2.7713 | 2.7579 | 0.0127 | – |
| Birefringence at 1064 nm without local fields | 0.1745 | 0.1723 | 0.1705 | 0.0046 | – |
| Energy at which absorption first reaches 1 per µm (eV) | 1.947 | 1.993 | 1.986 | 0.060 | 1.320 |
| Absorption 0.5 eV above the least direct gap (1/µm) | 7.64 | 6.21 | 7.78 | 1.44 | 5.32 |
| Absorption 1 eV above the least direct gap (1/µm) | 27.08 | 33.33 | 27.50 | 6.26 | 20.20 |
| Ideal solar efficiency of a 500 nm film (%) | 21.04 | 20.58 | 20.39 | 0.79 | 24.59 |
| Ideal solar efficiency of a 2 µm film (%) | 23.67 | 23.64 | 22.89 | 0.77 | 27.62 |
| Solar limit of a perfect absorber with the same gap (%) | 28.75 | 28.75 | 28.02 | 0.73 | 31.78 |
| Reflectance at 589 nm (%) | 27.19 | 27.51 | 26.76 | 0.54 | 29.97 |

The error bar of HSE06's gaps is the 0.0406 eV between its two meshes, and covers the mesh alone.

#### Limits

The least gap is 0.12 eV under the least direct one, and absorption between the two, which needs a phonon, is left out.

The shift rests on HSE06. Another hybrid can give another gap, which the error bars don't cover.

Local fields differ between the axes, so they can change the birefringence by far more than its error bar here. A self-consistent response to a field includes them, and this spectrum doesn't.

Gaussians at a few k-points give the absorption just above the edge as separate bumps, and what they spill under the least direct gap is cut from ε₂ but kept in ε₁. So the onset and any thin film's efficiency are rough.



Further known sources of error: the limited number of empty bands.

## Carrier masses of TaVAu2O6 (F1)

The bands are VASP's, in r²SCAN, with a Hubbard U where the polymorph has one.

The values are those of state F1-1, which stands for the polymorph.

### The bands

The cell, in Å, is the one relaxed in r²SCAN+rVV10, with 20 atoms. Tensors below are in its Cartesian frame, directions in square brackets are the nearest short multiples of its vectors, within 8°, and k-points are fractions of its reciprocal vectors.

```
    5.2915    -0.0026     0.0128
    0.0085     5.7998    -0.0062
    0.6949     1.4202     8.6760
```

The density was found in r²SCAN with spin–orbit coupling, in VASP, with plane waves to 500 eV on a 5×5×3 mesh. rVV10, which serves the forces, is left out.

VASP printed these iterations, with the energy, its change and the residuals:

```
       N       E                     dE             d eps       ncg     rms          rms(c)
DAV:   1    -0.460401970937E+03   -0.46040E+03   -0.77661E+00 32240   0.433E+01    0.583E+01
DAV:   2    -0.458964288738E+03    0.14377E+01   -0.19095E+00 33240   0.288E+01    0.450E+01
DAV:   3    -0.458854972144E+03    0.10932E+00   -0.65401E-01 35776   0.124E+01    0.211E+01
DAV:   4    -0.458934336199E+03   -0.79364E-01   -0.51869E-01 34840   0.607E+00    0.620E+00
DAV:   5    -0.458866367680E+03    0.67969E-01   -0.13132E-01 32872   0.542E+00    0.292E+00
DAV:   6    -0.458867285749E+03   -0.91807E-03   -0.13771E-01 32840   0.367E+00    0.123E+00
DAV:   7    -0.458862177421E+03    0.51083E-02   -0.34890E-02 30080   0.270E+00    0.674E-01
DAV:   8    -0.458863158360E+03   -0.98094E-03   -0.17613E-02 32064   0.845E-01    0.394E-01
DAV:   9    -0.458862472316E+03    0.68604E-03   -0.24803E-03 28632   0.554E-01    0.267E-01
DAV:  10    -0.458862592962E+03   -0.12065E-03   -0.12335E-03 28120   0.312E-01    0.262E-01
DAV:  11    -0.458862616233E+03   -0.23272E-04   -0.92772E-05 14208   0.158E-01    0.129E-01
DAV:  12    -0.458862586894E+03    0.29339E-04   -0.77726E-05 13960   0.158E-01    0.102E-01
DAV:  13    -0.458862588788E+03   -0.18944E-05   -0.41176E-05 13552   0.890E-02    0.620E-02
DAV:  14    -0.458862590118E+03   -0.13298E-05   -0.25049E-05 13424   0.894E-02
   1 F= -.45886259E+03 E0= -.45886259E+03  d E =-.887721E-16  mag=    -0.0000    -0.0000    -0.0000
```

Transport needs the bands' slopes within a few kT of each edge, which a uniform mesh smooths over where a valley is narrow. So the levels were found on an 8×8×6 mesh. It wasn't refined, though some bands bend sharply, so a light valley may come out too heavy. The mesh has 196 distinct k-points. 6 valence and 14 conduction bands come within 1.2 eV of the edges, and BoltzTraP2 fitted each by a Fourier series that reaches 96 Å in real space. The density, the levels and the fit took 20244 s on 16 CPUs (Intel Xeon).

These are the levels in eV that VASP returned at the 160 k-points that come nearest to either edge, with the nearest first. V1 is the highest valence level and C1 the lowest conduction level.

| k | V3 | V2 | V1 | C1 | C2 | C3 |
| --- | --- | --- | --- | --- | --- | --- |
| (0.5, 0, 0) | 5.0312 | 5.3139 | 5.3139 | 6.4062 | 6.4063 | 6.7213 |
| (0.25, 0, 0.333) | 4.9504 | 5.0800 | 5.0800 | 6.2715 | 6.2719 | 6.7722 |
| (0.5, 0, 0.5) | 5.0421 | 5.2781 | 5.2782 | 6.4423 | 6.4426 | 6.6605 |
| (0.375, −0.125, 0.167) | 4.6633 | 5.1120 | 5.1123 | 6.2833 | 6.2837 | 6.7518 |
| (0.375, 0, 0.333) | 5.0360 | 5.1736 | 5.1736 | 6.2836 | 6.2841 | 6.7680 |
| (0.375, 0, 0.167) | 5.0641 | 5.1605 | 5.1606 | 6.2888 | 6.2894 | 6.7799 |
| (0.375, −0.125, 0.333) | 4.7125 | 5.0063 | 5.0064 | 6.3000 | 6.3004 | 6.7763 |
| (0.25, −0.125, 0.333) | 4.5857 | 5.0110 | 5.0110 | 6.3041 | 6.3044 | 6.7717 |
| (0.25, 0, 0.167) | 5.0032 | 5.0433 | 5.0435 | 6.3074 | 6.3078 | 6.7784 |
| (0.5, 0, 0.167) | 5.0917 | 5.2503 | 5.2503 | 6.3876 | 6.3876 | 6.7088 |
| (0.375, 0, 0) | 4.9941 | 5.2382 | 5.2384 | 6.3915 | 6.3920 | 6.7397 |
| (0.375, 0.125, 0.333) | 4.6352 | 5.1110 | 5.1111 | 6.3232 | 6.3242 | 6.6036 |
| (0.25, 0, 0.5) | 4.9570 | 5.0754 | 5.0754 | 6.3239 | 6.3249 | 6.7569 |
| (0.25, −0.125, 0.167) | 4.5586 | 5.0896 | 5.0896 | 6.3346 | 6.3350 | 6.7603 |
| (0.5, 0, 0.333) | 5.1089 | 5.2207 | 5.2207 | 6.3983 | 6.3983 | 6.6866 |
| (0.25, 0.125, 0.333) | 4.5198 | 5.1358 | 5.1358 | 6.3481 | 6.3487 | 6.5800 |
| (0.375, 0, −0.167) | 5.0254 | 5.2085 | 5.2086 | 6.5156 | 6.5162 | 6.6262 |
| (0.25, −0.125, 0.5) | 4.5739 | 5.0278 | 5.0279 | 6.3563 | 6.3570 | 6.7155 |
| (0.375, −0.125, 0) | 4.6098 | 5.1941 | 5.1945 | 6.3570 | 6.3574 | 6.6814 |
| (0.375, 0, 0.5) | 5.0058 | 5.2022 | 5.2022 | 6.3734 | 6.3745 | 6.7331 |
| (0.375, −0.375, −0.167) | 3.9955 | 4.5446 | 4.5470 | 6.3599 | 6.3603 | 6.7092 |
| (0.375, 0.125, 0.167) | 4.7005 | 5.0116 | 5.0117 | 6.3607 | 6.3614 | 6.6831 |
| (0.375, 0.25, 0.5) | 3.9570 | 4.8435 | 4.8437 | 6.3615 | 6.3642 | 6.5050 |
| (0.375, −0.25, 0) | 3.9632 | 4.8676 | 4.8693 | 6.3621 | 6.3624 | 6.6678 |
| (0.375, −0.25, 0.167) | 3.9726 | 4.8100 | 4.8110 | 6.3622 | 6.3625 | 6.7421 |
| (0.375, 0.125, 0.5) | 4.6127 | 5.1642 | 5.1643 | 6.3642 | 6.3661 | 6.5893 |
| (0.25, −0.125, −0.167) | 4.5062 | 5.1958 | 5.1959 | 6.5071 | 6.5073 | 6.6131 |
| (0.375, −0.25, −0.167) | 3.9598 | 4.8645 | 4.8664 | 6.3704 | 6.3709 | 6.6939 |
| (0.5, 0.125, −0.167) | 4.8761 | 4.9772 | 4.9773 | 6.3752 | 6.3753 | 6.7132 |
| (0.25, 0.125, 0.5) | 4.5182 | 5.1518 | 5.1519 | 6.3793 | 6.3809 | 6.5792 |
| (0.25, −0.125, 0) | 4.5164 | 5.1806 | 5.1806 | 6.4304 | 6.4308 | 6.6277 |
| (0.5, 0.25, −0.333) | 4.3636 | 4.4286 | 4.4287 | 6.3805 | 6.3807 | 6.6303 |
| (0.5, 0.25, −0.167) | 4.3753 | 4.4280 | 4.4281 | 6.3815 | 6.3817 | 6.7313 |
| (0.5, 0.125, −0.333) | 4.8645 | 4.9779 | 4.9780 | 6.3819 | 6.3820 | 6.6763 |
| (0.375, −0.125, −0.167) | 4.6125 | 5.1754 | 5.1758 | 6.4533 | 6.4538 | 6.6605 |
| (0.375, 0.25, 0.333) | 3.9494 | 4.7973 | 4.7975 | 6.3865 | 6.3879 | 6.5242 |
| (0.375, −0.25, 0.333) | 3.9691 | 4.7437 | 4.7443 | 6.3867 | 6.3870 | 6.7081 |
| (0.375, 0.5, −0.167) | 4.2264 | 4.2839 | 4.2858 | 6.3873 | 6.3878 | 6.7201 |
| (0.25, 0.125, 0.167) | 4.5643 | 5.0563 | 5.0563 | 6.3908 | 6.3912 | 6.6712 |
| (0.375, 0.375, 0.5) | 3.9863 | 4.5177 | 4.5179 | 6.3917 | 6.3949 | 6.5125 |
| (0.5, 0.25, 0.5) | 4.3382 | 4.4272 | 4.4273 | 6.3918 | 6.3921 | 6.5715 |
| (0.5, 0.375, −0.167) | 3.9754 | 4.0009 | 4.0009 | 6.3918 | 6.3921 | 6.7393 |
| (0.375, −0.125, 0.5) | 4.7122 | 4.9854 | 4.9858 | 6.3925 | 6.3934 | 6.7194 |
| (0.25, −0.375, −0.167) | 4.4847 | 4.8672 | 4.8678 | 6.3928 | 6.3929 | 6.7569 |
| (0.375, 0.375, −0.333) | 3.9993 | 4.5198 | 4.5201 | 6.3947 | 6.3971 | 6.5581 |
| (0.5, 0.375, −0.333) | 3.9655 | 4.0006 | 4.0006 | 6.3960 | 6.3962 | 6.6094 |
| (0.125, −0.125, −0.167) | 4.7066 | 5.1630 | 5.1631 | 6.5138 | 6.5138 | 6.7031 |
| (0.5, 0.125, 0.333) | 4.8779 | 4.9361 | 4.9361 | 6.3984 | 6.3984 | 6.6398 |
| (0.5, 0.5, 0.167) | 3.7592 | 3.7953 | 3.7953 | 6.3994 | 6.3996 | 6.7172 |
| (0.375, 0.5, −0.333) | 4.2262 | 4.2795 | 4.2806 | 6.3995 | 6.4001 | 6.5551 |
| (0.125, 0, 0.333) | 4.9241 | 5.0197 | 5.0197 | 6.4000 | 6.4002 | 6.7421 |
| (0.125, 0, 0.5) | 4.9532 | 4.9891 | 4.9892 | 6.4009 | 6.4018 | 6.7242 |
| (0.5, 0.25, 0.333) | 4.3391 | 4.4168 | 4.4168 | 6.4028 | 6.4029 | 6.5867 |
| (0.5, 0.5, 0) | 3.7574 | 3.7951 | 3.7951 | 6.4029 | 6.4033 | 6.7860 |
| (0.25, −0.25, −0.167) | 4.2934 | 5.0423 | 5.0426 | 6.4030 | 6.4031 | 6.7004 |
| (0.25, −0.375, −0.333) | 4.5058 | 4.8377 | 4.8383 | 6.4032 | 6.4034 | 6.6020 |
| (0.5, 0.375, 0.5) | 3.9452 | 3.9970 | 3.9971 | 6.4035 | 6.4037 | 6.5652 |
| (0.375, −0.375, −0.333) | 3.9984 | 4.5112 | 4.5133 | 6.4043 | 6.4048 | 6.5732 |
| (0.5, 0.375, 0) | 3.9573 | 4.0061 | 4.0061 | 6.4044 | 6.4047 | 6.7580 |
| (0.375, 0.25, −0.333) | 3.9657 | 4.8287 | 4.8289 | 6.4059 | 6.4081 | 6.5734 |
| (0.5, 0.375, 0.167) | 3.9419 | 4.0015 | 4.0015 | 6.4068 | 6.4072 | 6.6826 |
| (0.375, −0.375, 0) | 3.9774 | 4.5441 | 4.5462 | 6.4086 | 6.4091 | 6.7085 |
| (0.5, 0.25, 0) | 4.3382 | 4.4470 | 4.4471 | 6.4093 | 6.4096 | 6.7240 |
| (0.5, 0.125, 0.167) | 4.8393 | 4.9845 | 4.9846 | 6.4103 | 6.4103 | 6.6727 |
| (0.25, 0.5, −0.333) | 4.6429 | 4.7185 | 4.7191 | 6.4112 | 6.4114 | 6.5786 |
| (0.5, 0.125, 0.5) | 4.8244 | 4.9928 | 4.9930 | 6.4133 | 6.4137 | 6.6381 |
| (0.5, 0.125, 0) | 4.8155 | 5.0224 | 5.0225 | 6.4134 | 6.4135 | 6.7112 |
| (0.5, 0.5, 0.333) | 3.7530 | 3.7954 | 3.7954 | 6.4139 | 6.4141 | 6.6009 |
| (0.5, 0.25, 0.167) | 4.3294 | 4.4356 | 4.4356 | 6.4152 | 6.4154 | 6.6543 |
| (0.5, 0.375, 0.333) | 3.9363 | 3.9957 | 3.9957 | 6.4154 | 6.4156 | 6.5933 |
| (0.5, 0.5, 0.5) | 3.7410 | 3.7956 | 3.7956 | 6.4156 | 6.4159 | 6.5740 |
| (0.125, −0.375, −0.333) | 4.8076 | 4.9682 | 4.9682 | 6.4175 | 6.4175 | 6.6599 |
| (0.25, 0, 0) | 4.9405 | 5.1159 | 5.1162 | 6.4213 | 6.4216 | 6.7193 |
| (0.375, 0, −0.333) | 5.0850 | 5.1394 | 5.1395 | 6.4803 | 6.4813 | 6.6495 |
| (0.25, 0.25, 0.5) | 4.2785 | 5.0074 | 5.0075 | 6.4232 | 6.4266 | 6.5019 |
| (0.25, 0.375, 0.5) | 4.4812 | 4.8355 | 4.8359 | 6.4244 | 6.4275 | 6.5300 |
| (0, 0.125, 0.333) | 4.9557 | 5.1348 | 5.1349 | 6.5234 | 6.5235 | 6.7455 |
| (0.125, 0.5, −0.333) | 4.8166 | 4.9319 | 4.9319 | 6.4277 | 6.4277 | 6.6462 |
| (0.125, −0.125, −0.333) | 4.7118 | 5.1323 | 5.1324 | 6.4726 | 6.4729 | 6.6869 |
| (0.125, −0.125, 0.5) | 4.6727 | 5.0542 | 5.0542 | 6.4304 | 6.4312 | 6.6979 |
| (0, 0.375, 0.333) | 4.8632 | 4.9976 | 4.9976 | 6.4321 | 6.4329 | 6.7065 |
| (0.375, 0.375, −0.167) | 4.0129 | 4.4847 | 4.4850 | 6.4322 | 6.4341 | 6.7389 |
| (0.375, −0.25, 0.5) | 3.9524 | 4.7405 | 4.7417 | 6.4323 | 6.4335 | 6.6315 |
| (0.375, −0.25, −0.333) | 3.9541 | 4.8037 | 4.8052 | 6.4340 | 6.4348 | 6.5845 |
| (0.25, −0.25, 0.333) | 4.2484 | 4.8883 | 4.8884 | 6.4356 | 6.4359 | 6.6896 |
| (0, 0.125, 0.167) | 4.9591 | 5.1237 | 5.1237 | 6.5132 | 6.5134 | 6.8252 |
| (0.375, 0.5, 0.5) | 4.2085 | 4.2634 | 4.2641 | 6.4374 | 6.4387 | 6.5306 |
| (0.25, 0, −0.167) | 4.9369 | 5.1212 | 5.1215 | 6.5496 | 6.5497 | 6.6230 |
| (0.25, −0.125, −0.333) | 4.5365 | 5.1212 | 5.1213 | 6.4646 | 6.4650 | 6.6365 |
| (0.375, 0.125, −0.333) | 4.6572 | 5.1212 | 5.1213 | 6.4468 | 6.4484 | 6.6147 |
| (0.25, 0, −0.333) | 4.9979 | 5.0519 | 5.0522 | 6.4412 | 6.4419 | 6.7018 |
| (0.25, 0.5, −0.167) | 4.6232 | 4.7213 | 4.7221 | 6.4418 | 6.4419 | 6.7822 |
| (0.25, −0.25, −0.333) | 4.3021 | 4.9919 | 4.9922 | 6.4440 | 6.4443 | 6.5957 |
| (0.125, −0.125, 0) | 4.6617 | 5.1168 | 5.1169 | 6.5777 | 6.5778 | 6.6664 |
| (0.125, −0.125, 0.333) | 4.6282 | 5.0054 | 5.0054 | 6.4448 | 6.4451 | 6.7452 |
| (0, 0.5, 0.333) | 4.8325 | 4.9715 | 4.9715 | 6.4449 | 6.4449 | 6.7127 |
| (0.125, 0.375, 0.333) | 4.7742 | 4.9317 | 4.9319 | 6.4449 | 6.4458 | 6.7292 |
| (0.375, 0.375, 0.333) | 3.9848 | 4.4820 | 4.4823 | 6.4456 | 6.4475 | 6.5523 |
| (0.25, 0.375, −0.333) | 4.5164 | 4.8162 | 4.8166 | 6.4458 | 6.4482 | 6.5781 |
| (0.125, 0, 0.167) | 4.9555 | 5.0009 | 5.0009 | 6.4469 | 6.4471 | 6.7669 |
| (0.125, 0.125, 0.333) | 4.6780 | 5.1118 | 5.1118 | 6.4657 | 6.4658 | 6.6314 |
| (0.375, −0.375, 0.167) | 3.9632 | 4.5085 | 4.5101 | 6.4496 | 6.4500 | 6.7383 |
| (0.25, 0.25, 0.333) | 4.2633 | 4.9790 | 4.9792 | 6.4536 | 6.4551 | 6.5056 |
| (0.25, 0.5, 0.5) | 4.6178 | 4.7026 | 4.7029 | 6.4536 | 6.4544 | 6.5323 |
| (0.375, −0.375, 0.5) | 3.9850 | 4.4730 | 4.4747 | 6.4542 | 6.4553 | 6.5634 |
| (0.25, −0.25, 0.5) | 4.2804 | 4.9141 | 4.9144 | 6.4558 | 6.4567 | 6.5969 |
| (0.25, 0.375, 0.333) | 4.4632 | 4.8024 | 4.8027 | 6.4583 | 6.4596 | 6.6308 |
| (0.25, −0.25, 0) | 4.2611 | 5.0192 | 5.0195 | 6.4583 | 6.4585 | 6.6471 |
| (0.125, −0.375, −0.167) | 4.7793 | 4.9659 | 4.9659 | 6.4584 | 6.4584 | 6.8608 |
| (0.375, −0.375, 0.333) | 3.9680 | 4.4708 | 4.4719 | 6.4587 | 6.4590 | 6.6459 |
| (0.125, 0, −0.333) | 4.9112 | 5.0393 | 5.0396 | 6.4592 | 6.4598 | 6.7109 |
| (0.125, 0.5, 0.5) | 4.8078 | 4.9244 | 4.9244 | 6.4598 | 6.4602 | 6.5468 |
| (0.25, −0.25, 0.167) | 4.2375 | 4.9432 | 4.9434 | 6.4599 | 6.4602 | 6.7552 |
| (0.375, 0.25, 0.167) | 3.9550 | 4.7318 | 4.7320 | 6.4616 | 6.4627 | 6.6415 |
| (0.375, 0.5, 0) | 4.2028 | 4.2785 | 4.2804 | 6.4629 | 6.4637 | 6.7515 |
| (0, 0.125, 0.5) | 4.9370 | 5.0976 | 5.0976 | 6.5833 | 6.5851 | 6.6691 |
| (0, 0.5, 0.5) | 4.8509 | 4.9813 | 4.9813 | 6.4642 | 6.4644 | 6.5482 |
| (0.125, −0.25, −0.333) | 4.7750 | 5.0484 | 5.0484 | 6.4648 | 6.4649 | 6.6449 |
| (0.125, 0.5, 0.333) | 4.7744 | 4.8966 | 4.8966 | 6.4673 | 6.4673 | 6.7419 |
| (0.125, −0.25, −0.167) | 4.7544 | 5.0625 | 5.0625 | 6.4676 | 6.4676 | 6.7755 |
| (0.375, 0.125, 0) | 4.7380 | 4.9657 | 4.9658 | 6.4679 | 6.4685 | 6.7095 |
| (0.25, 0.125, −0.333) | 4.5592 | 5.0920 | 5.0920 | 6.4697 | 6.4710 | 6.6499 |
| (0.125, 0.375, 0.5) | 4.8057 | 4.9433 | 4.9434 | 6.4694 | 6.4727 | 6.5437 |
| (0.125, 0.25, 0.333) | 4.7340 | 5.0198 | 5.0199 | 6.4708 | 6.4715 | 6.6633 |
| (0, 0.25, 0.333) | 4.9143 | 5.0666 | 5.0667 | 6.4745 | 6.4752 | 6.7098 |
| (0.125, 0.125, 0.5) | 4.7097 | 5.0850 | 5.0850 | 6.4847 | 6.4859 | 6.6230 |
| (0.25, 0.25, −0.333) | 4.3087 | 4.9672 | 4.9674 | 6.4788 | 6.4813 | 6.6035 |
| (0.375, −0.125, −0.333) | 4.6652 | 5.0725 | 5.0728 | 6.4798 | 6.4806 | 6.6225 |
| (0.375, 0.5, 0.333) | 4.1963 | 4.2466 | 4.2475 | 6.4808 | 6.4813 | 6.5997 |
| (0, 0.125, 0) | 4.9366 | 5.0787 | 5.0787 | 6.5663 | 6.5665 | 6.8507 |
| (0.125, 0.375, −0.333) | 4.8250 | 4.9189 | 4.9190 | 6.4841 | 6.4857 | 6.6500 |
| (0.125, 0, −0.167) | 4.8837 | 5.0764 | 5.0767 | 6.5193 | 6.5194 | 6.7046 |
| (0, 0, 0.167) | 4.9548 | 5.0764 | 5.0765 | 6.5189 | 6.5189 | 6.8408 |
| (0, 0, 0) | 4.9194 | 5.0761 | 5.0762 | 6.5007 | 6.5008 | 6.8795 |
| (0.125, −0.375, 0.5) | 4.7964 | 4.9335 | 4.9335 | 6.4888 | 6.4892 | 6.5696 |
| (0.25, −0.375, 0.5) | 4.4928 | 4.7811 | 4.7816 | 6.4913 | 6.4922 | 6.5390 |
| (0, 0.375, 0.5) | 4.8622 | 5.0028 | 5.0029 | 6.4929 | 6.4955 | 6.5576 |
| (0, 0, 0.333) | 4.9561 | 5.0666 | 5.0666 | 6.5558 | 6.5558 | 6.7316 |
| (0.25, 0.5, 0.333) | 4.5910 | 4.6710 | 4.6712 | 6.4956 | 6.4957 | 6.6724 |
| (0.375, 0.25, −0.167) | 3.9732 | 4.7640 | 4.7642 | 6.4956 | 6.4973 | 6.6977 |
| (0.125, 0.125, 0.167) | 4.6970 | 5.0647 | 5.0647 | 6.4986 | 6.4986 | 6.7195 |
| (0.25, 0.125, 0) | 4.6033 | 4.9913 | 4.9913 | 6.4974 | 6.4977 | 6.7363 |
| (0, 0.125, −0.333) | 4.9030 | 5.0613 | 5.0614 | 6.6386 | 6.6395 | 6.6899 |
| (0, 0.375, −0.333) | 4.8280 | 4.9892 | 4.9892 | 6.5021 | 6.5032 | 6.7306 |
| (0.125, 0, 0) | 4.9189 | 5.0444 | 5.0447 | 6.5021 | 6.5022 | 6.7443 |
| (0, 0, 0.5) | 4.9394 | 5.0546 | 5.0547 | 6.5774 | 6.5778 | 6.6824 |
| (0, 0.125, −0.167) | 4.8985 | 5.0541 | 5.0542 | 6.6360 | 6.6362 | 6.7861 |
| (0.375, 0.5, 0.167) | 4.1896 | 4.2583 | 4.2599 | 6.5070 | 6.5082 | 6.7118 |
| (0.125, 0.5, −0.167) | 4.7857 | 4.9187 | 4.9188 | 6.5076 | 6.5077 | 6.8740 |
| (0, 0.25, 0.5) | 4.9029 | 5.0524 | 5.0524 | 6.5671 | 6.5692 | 6.5837 |
| (0.125, 0.25, 0.5) | 4.7653 | 5.0135 | 5.0136 | 6.5099 | 6.5131 | 6.5675 |
| (0, 0.25, 0.167) | 4.9009 | 5.0450 | 5.0450 | 6.5195 | 6.5202 | 6.8294 |
| (0.125, −0.375, 0.333) | 4.7606 | 4.8916 | 4.8917 | 6.5170 | 6.5170 | 6.7351 |
| (0.125, −0.25, 0.5) | 4.7535 | 4.9872 | 4.9872 | 6.5210 | 6.5218 | 6.5883 |
| (0.375, 0.375, 0) | 4.0136 | 4.4451 | 4.4454 | 6.5215 | 6.5237 | 6.7570 |
| (0.375, 0.375, 0.167) | 3.9986 | 4.4449 | 4.4452 | 6.5217 | 6.5237 | 6.6683 |
| (0.25, −0.375, 0.333) | 4.4585 | 4.7536 | 4.7538 | 6.5221 | 6.5223 | 6.6498 |
| (0.125, −0.125, 0.167) | 4.6230 | 5.0378 | 5.0378 | 6.5250 | 6.5254 | 6.7618 |
| (0, 0.375, 0.167) | 4.8407 | 4.9692 | 4.9692 | 6.5233 | 6.5239 | 6.9106 |
| (0.25, −0.375, 0) | 4.4485 | 4.8433 | 4.8437 | 6.5236 | 6.5237 | 6.7280 |

BoltzTraP2 returned 5.3137 eV for the valence band's top and 6.2473 eV for the conduction band's bottom. Their difference is a gap of 0.934 eV, against 1.036 eV in the run that relaxed the cell, which had rVV10 and other settings, and no spin–orbit coupling. A semilocal gap is too narrow, and a hybrid functional widens it by mixing in exact exchange. In separate runs in our DFT code, the dielectric-dependent hybrid of r²SCAN made this state's gap 0.752 eV wider than r²SCAN did, so for transport the two sides were moved that much further apart. That matters only for carriers that heat excites across it, and leaves the masses as they are.

A series can swing between its points, so 40 further k-points beside the edges were calculated and kept out of the fit:

| k | V1 calculated | V1 fitted | C1 calculated | C1 fitted |
| --- | --- | --- | --- | --- |
| (0.254, −0.009, 0.326) | 5.0626 | 5.0762 | 6.2675 | 6.2673 |
| (0.23, −0.007, 0.352) | 5.0564 | 5.0617 | 6.2809 | 6.2814 |
| (0.238, 0.024, 0.286) | 5.0995 | 5.0693 | 6.2878 | 6.2890 |
| (0.199, 0.044, 0.371) | 5.1192 | 5.0775 | 6.3239 | 6.3286 |
| (0.379, −0.009, −0.007) | 5.2566 | 5.2531 | 6.3940 | 6.3941 |
| (0.355, −0.007, 0.019) | 5.2253 | 5.2208 | 6.3732 | 6.3720 |
| (0.363, 0.024, −0.047) | 5.1761 | 5.1965 | 6.4393 | 6.4483 |
| (0.324, 0.044, 0.038) | 5.0524 | 5.1175 | 6.3822 | 6.3801 |
| (0.379, −0.009, 0.159) | 5.1806 | 5.1705 | 6.2899 | 6.2901 |
| (0.355, −0.007, 0.185) | 5.1381 | 5.1424 | 6.2738 | 6.2727 |
| (0.363, 0.024, 0.12) | 5.1268 | 5.1498 | 6.3175 | 6.3143 |
| (0.324, 0.044, 0.205) | 5.1072 | 5.1074 | 6.2857 | 6.2810 |
| (0.379, −0.009, 0.326) | 5.1610 | 5.1691 | 6.2819 | 6.2826 |
| (0.355, −0.007, 0.352) | 5.1553 | 5.1627 | 6.2783 | 6.2775 |
| (0.363, 0.024, 0.286) | 5.1634 | 5.1571 | 6.2748 | 6.2728 |
| (0.324, 0.044, 0.371) | 5.1932 | 5.1795 | 6.2872 | 6.2837 |
| (0.379, −0.134, 0.159) | 5.0984 | 5.0976 | 6.2891 | 6.2888 |
| (0.355, −0.131, 0.185) | 5.0934 | 5.1010 | 6.2810 | 6.2791 |
| (0.363, −0.101, 0.12) | 5.1832 | 5.1773 | 6.2922 | 6.2911 |
| (0.324, −0.081, 0.205) | 5.1282 | 5.1236 | 6.2610 | 6.2578 |
| (0.379, −0.134, 0.326) | 4.9941 | 4.9888 | 6.3039 | 6.3031 |
| (0.355, −0.131, 0.352) | 4.9969 | 4.9968 | 6.3053 | 6.3034 |
| (0.363, −0.101, 0.286) | 5.0682 | 5.0736 | 6.2706 | 6.2703 |
| (0.324, −0.081, 0.371) | 5.0373 | 5.0676 | 6.2794 | 6.2794 |
| (−0.496, −0.009, −0.007) | 5.3116 | 5.3115 | 6.4068 | 6.4062 |
| (0.48, −0.007, 0.019) | 5.3114 | 5.3094 | 6.4017 | 6.4011 |
| (0.488, 0.024, −0.047) | 5.2915 | 5.2899 | 6.4095 | 6.4088 |
| (0.449, 0.044, 0.038) | 5.2178 | 5.2267 | 6.4004 | 6.3990 |
| (−0.496, −0.009, 0.159) | 5.2537 | 5.2525 | 6.3915 | 6.3912 |
| (0.48, −0.007, 0.185) | 5.2319 | 5.2349 | 6.3629 | 6.3629 |
| (0.488, 0.024, 0.12) | 5.2618 | 5.2594 | 6.3890 | 6.3881 |
| (0.449, 0.044, 0.205) | 5.1355 | 5.1712 | 6.3429 | 6.3444 |
| (−0.496, −0.009, 0.326) | 5.2178 | 5.2189 | 6.3999 | 6.3992 |
| (0.48, −0.007, 0.352) | 5.2319 | 5.2278 | 6.3829 | 6.3859 |
| (0.488, 0.024, 0.286) | 5.1797 | 5.1984 | 6.3771 | 6.3782 |
| (0.449, 0.044, 0.371) | 5.2235 | 5.2027 | 6.3610 | 6.3659 |
| (−0.496, −0.009, 0.493) | 5.2770 | 5.2766 | 6.4422 | 6.4419 |
| (0.48, −0.007, −0.481) | 5.2715 | 5.2700 | 6.4426 | 6.4405 |
| (0.488, 0.024, 0.453) | 5.2642 | 5.2578 | 6.4285 | 6.4296 |
| (0.449, 0.044, −0.462) | 5.2592 | 5.2430 | 6.4308 | 6.4257 |

Over all the bands, weighted by how near each level is to its edge, the root mean square miss is 8.4 meV. The series overshoots the calculated edges by 24 meV at most.

### Valleys and band edges

A valley is a minimum of a band's distance from the gap. Minima with a barrier of under 15 meV between them count as one valley, which is placed at a point of symmetry if it holds one, and its depth is that of its lowest point. These lie within 0.3 eV of their edge. Copies are those that symmetry makes, less any that are joined in that way, and more copies or bands hold more carriers at the same energy. Each band here holds one electron to a cell, since the two spins are counted apart.

| Carriers | k | Depth (eV) | Copies | Bands |
| --- | --- | --- | --- | --- |
| holes | (0.5, 0, 0) | 0.000 | 1 | 2 |
| holes | (0.5, 0, 0.5) | 0.036 | 1 | 2 |
| holes | (0.486, 0, −0.271) | 0.191 | 2 | 2 |
| electrons | (0.319, −0.042, 0.271) | 0.000 | 2 | 2 |
| electrons | (−0.292, −0.236, −0.417) | 0.230 | 2 | 2 |

The highest valence band is 1.52 eV wide among the calculated points, and the lowest conduction band 0.47 eV.

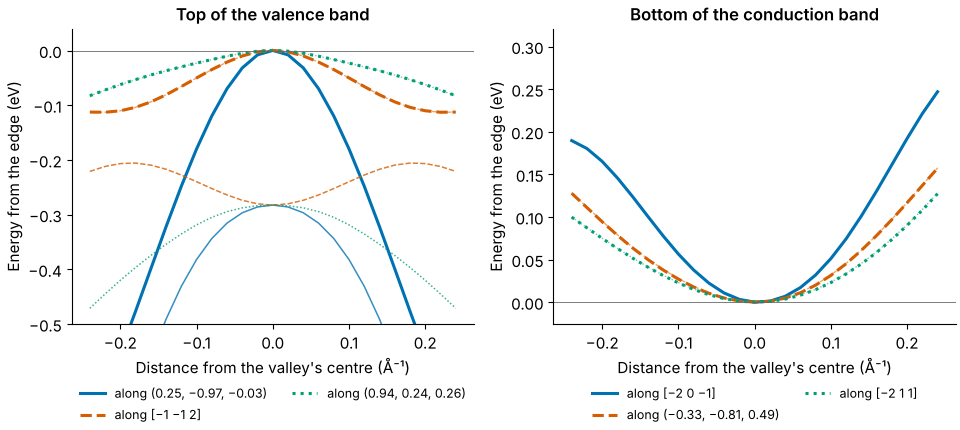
The interpolated bands of TaVAu2O6 (F1) near each edge, in r²SCAN with spin–orbit coupling, along the three principal axes of that side's conductivity. Thick lines are the band at the edge, and thin ones any of the next three that come into view. The two panels have their own scales.

The band at the holes' edge, in eV from that edge, through k = (0.5, 0, 0):

| Distance (Å⁻¹) | Along (0.25, −0.97, −0.03) | Along [−1 −1 2] | Along (0.94, 0.24, 0.26) |
| --- | --- | --- | --- |
| −0.24 | −0.6891 | −0.1125 | −0.0826 |
| −0.22 | −0.6232 | −0.1128 | −0.0721 |
| −0.20 | −0.5519 | −0.1101 | −0.0622 |
| −0.18 | −0.4764 | −0.1038 | −0.0531 |
| −0.16 | −0.3989 | −0.0939 | −0.0447 |
| −0.14 | −0.3219 | −0.0809 | −0.0369 |
| −0.12 | −0.2480 | −0.0658 | −0.0298 |
| −0.10 | −0.1798 | −0.0501 | −0.0230 |
| −0.08 | −0.1196 | −0.0348 | −0.0165 |
| −0.06 | −0.0696 | −0.0211 | −0.0103 |
| −0.04 | −0.0317 | −0.0099 | −0.0050 |
| −0.02 | −0.0079 | −0.0024 | −0.0012 |
| 0.00 | 0.0002 | 0.0002 | 0.0002 |
| 0.02 | −0.0079 | −0.0024 | −0.0012 |
| 0.04 | −0.0317 | −0.0099 | −0.0050 |
| 0.06 | −0.0696 | −0.0211 | −0.0103 |
| 0.08 | −0.1196 | −0.0348 | −0.0165 |
| 0.10 | −0.1798 | −0.0501 | −0.0230 |
| 0.12 | −0.2480 | −0.0658 | −0.0298 |
| 0.14 | −0.3219 | −0.0809 | −0.0369 |
| 0.16 | −0.3989 | −0.0939 | −0.0447 |
| 0.18 | −0.4764 | −0.1038 | −0.0531 |
| 0.20 | −0.5519 | −0.1101 | −0.0622 |
| 0.22 | −0.6232 | −0.1128 | −0.0721 |
| 0.24 | −0.6891 | −0.1125 | −0.0826 |

Its rise is its mean move away from the gap at ±0.04 Å⁻¹, and a parabola has m/mₑ = 3.81 eV Å² × k² over that rise. These masses are the fitted series' at this one point, and the next section's average over all the warm carriers. A rise that is smaller than the fit's miss of 8.4 meV gives only a rough one.

| Along | Rise (meV) | Mass (mₑ) |
| --- | --- | --- |
| (0.25, −0.97, −0.03) | 31.90 | 0.19 |
| [−1 −1 2] | 10.10 | 0.60 |
| (0.94, 0.24, 0.26) | 5.20 | 1.2 |

The band at the electrons' edge, in eV from that edge, through k = (0.319, −0.042, 0.271):

| Distance (Å⁻¹) | Along [−2 0 −1] | Along (−0.33, −0.81, 0.49) | Along [−2 1 1] |
| --- | --- | --- | --- |
| −0.24 | 0.1896 | 0.1278 | 0.0998 |
| −0.22 | 0.1803 | 0.1110 | 0.0873 |
| −0.20 | 0.1652 | 0.0944 | 0.0749 |
| −0.18 | 0.1458 | 0.0785 | 0.0630 |
| −0.16 | 0.1238 | 0.0636 | 0.0517 |
| −0.14 | 0.1006 | 0.0500 | 0.0411 |
| −0.12 | 0.0778 | 0.0378 | 0.0313 |
| −0.10 | 0.0565 | 0.0271 | 0.0226 |
| −0.08 | 0.0378 | 0.0179 | 0.0150 |
| −0.06 | 0.0224 | 0.0105 | 0.0088 |
| −0.04 | 0.0108 | 0.0049 | 0.0042 |
| −0.02 | 0.0033 | 0.0014 | 0.0012 |
| 0.00 | 0.0001 | 0.0001 | 0.0001 |
| 0.02 | 0.0012 | 0.0012 | 0.0009 |
| 0.04 | 0.0069 | 0.0048 | 0.0036 |
| 0.06 | 0.0171 | 0.0111 | 0.0082 |
| 0.08 | 0.0319 | 0.0200 | 0.0147 |
| 0.10 | 0.0511 | 0.0314 | 0.0230 |
| 0.12 | 0.0743 | 0.0451 | 0.0331 |
| 0.14 | 0.1011 | 0.0608 | 0.0449 |
| 0.16 | 0.1304 | 0.0782 | 0.0584 |
| 0.18 | 0.1612 | 0.0969 | 0.0735 |
| 0.20 | 0.1920 | 0.1166 | 0.0901 |
| 0.22 | 0.2212 | 0.1369 | 0.1080 |
| 0.24 | 0.2469 | 0.1572 | 0.1272 |

Its rises and masses are found in the same way. A rise that is smaller than the fit's miss gives only a rough mass.

| Along | Rise (meV) | Mass (mₑ) |
| --- | --- | --- |
| [−2 0 −1] | 8.75 | 0.70 |
| (−0.33, −0.81, 0.49) | 4.75 | 1.3 |
| [−2 1 1] | 3.80 | 1.6 |

### Effective masses

The mass that counts for conduction averages over every valley and band that the carriers occupy. With one time τ between collisions, σ = ne²τ/m, so the calculated σ/τ and n give the tensor 1/m without any knowledge of τ.

For holes at 300 K, BoltzTraP2 returned these densities and conductivities, with σ/τ in 10¹⁶ S/(m s):

| Fermi level into the band (eV) | Holes per cm³ | xx | xy | xz | yy | yz | zz |
| --- | --- | --- | --- | --- | --- | --- | --- |
| −0.190 | 1.27×10¹⁶ | 0.0276 | −0.0281 | −0.0054 | 0.1276 | 0.0019 | 0.0372 |
| −0.170 | 2.75×10¹⁶ | 0.0599 | −0.0610 | −0.0118 | 0.2765 | 0.0040 | 0.0807 |
| −0.150 | 5.97×10¹⁶ | 0.1297 | −0.1321 | −0.0255 | 0.5990 | 0.0088 | 0.1748 |
| −0.130 | 1.29×10¹⁷ | 0.2809 | −0.2860 | −0.0553 | 1.2972 | 0.0190 | 0.3786 |
| −0.110 | 2.80×10¹⁷ | 0.6077 | −0.6183 | −0.1196 | 2.8060 | 0.0411 | 0.8187 |
| −0.090 | 6.04×10¹⁷ | 1.3112 | −1.3325 | −0.2581 | 6.0552 | 0.0885 | 1.7660 |
| −0.070 | 1.30×10¹⁸ | 2.8146 | −2.8527 | −0.5539 | 13.0013 | 0.1895 | 3.7883 |
| −0.050 | 2.77×10¹⁸ | 5.9788 | −6.0250 | −1.1760 | 27.6286 | 0.4005 | 8.0346 |
| −0.030 | 5.81×10¹⁸ | 12.4455 | −12.3927 | −2.4449 | 57.5502 | 0.8247 | 16.6694 |
| −0.010 | 1.18×10¹⁹ | 25.0113 | −24.3194 | −4.8992 | 115.7490 | 1.6201 | 33.2682 |
| +0.010 | 2.30×10¹⁹ | 47.6984 | −44.3833 | −9.2848 | 220.8110 | 2.9535 | 62.5796 |
| +0.030 | 4.23×10¹⁹ | 85.1968 | −73.7043 | −16.3959 | 394.0140 | 4.8603 | 109.0660 |
| +0.050 | 7.30×10¹⁹ | 141.8110 | −110.2990 | −26.8417 | 654.4170 | 7.0758 | 174.6860 |

Between those rows, the 1.0×10¹⁷ holes per cm³ of a net doping of 10¹⁷ have this σ/τ, in the same unit:

```
    0.2173    -0.2213    -0.0428
   -0.2213     1.0034     0.0147
   -0.0428     0.0147     0.2928
```

Dividing by ne²/mₑ = 0.2818, also in that unit, gives 1/m in 1/mₑ:

```
    0.771    -0.785    -0.152
   -0.785     3.561     0.052
   -0.152     0.052     1.039
```

Its principal masses are 0.27 along (−0.25, 0.97, 0.03), 0.93 along [−1 −1 2] and 1.9 along (0.94, 0.24, 0.26). The conductivity mass of grains side by side is their harmonic mean, 0.559 mₑ. The Fermi level lies 0.137 eV from the edge, inside the gap, where one parabolic band of free electrons would hold 1.27×10¹⁷ per cm³. The density-of-states mass is therefore (1.00×10¹⁷/1.27×10¹⁷)^(2/3) = 0.853 mₑ.

With four different tenths of the k-points left out of the fit, though never the two at the edges, the conductivity mass is 0.5548, 0.5742, 0.5564 and 0.5524. Its largest change, 0.016 mₑ, is taken as the error from the sampling.

For electrons at 300 K, BoltzTraP2 returned these densities and conductivities, with σ/τ in 10¹⁶ S/(m s):

| Fermi level into the band (eV) | Electrons per cm³ | xx | xy | xz | yy | yz | zz |
| --- | --- | --- | --- | --- | --- | --- | --- |
| −0.226 | 1.26×10¹⁶ | 0.0292 | 0.0035 | 0.0106 | 0.0204 | −0.0002 | 0.0288 |
| −0.206 | 2.72×10¹⁶ | 0.0633 | 0.0076 | 0.0230 | 0.0442 | −0.0005 | 0.0623 |
| −0.186 | 5.90×10¹⁶ | 0.1371 | 0.0164 | 0.0499 | 0.0959 | −0.0010 | 0.1351 |
| −0.166 | 1.28×10¹⁷ | 0.2971 | 0.0356 | 0.1082 | 0.2077 | −0.0021 | 0.2928 |
| −0.146 | 2.77×10¹⁷ | 0.6437 | 0.0770 | 0.2344 | 0.4499 | −0.0046 | 0.6343 |
| −0.126 | 6.00×10¹⁷ | 1.3933 | 0.1667 | 0.5074 | 0.9738 | −0.0101 | 1.3729 |
| −0.106 | 1.30×10¹⁸ | 3.0109 | 0.3602 | 1.0962 | 2.1042 | −0.0221 | 2.9666 |
| −0.086 | 2.79×10¹⁸ | 6.4839 | 0.7753 | 2.3595 | 4.5301 | −0.0490 | 6.3874 |
| −0.066 | 5.99×10¹⁸ | 13.8610 | 1.6551 | 5.0388 | 9.6784 | −0.1114 | 13.6498 |
| −0.046 | 1.27×10¹⁹ | 29.1945 | 3.4763 | 10.5890 | 20.3586 | −0.2643 | 28.7279 |
| −0.026 | 2.61×10¹⁹ | 59.7838 | 7.0785 | 21.5793 | 41.5766 | −0.6652 | 58.7403 |
| −0.006 | 5.17×10¹⁹ | 116.7480 | 13.6735 | 41.7155 | 80.7466 | −1.7706 | 114.3980 |
| +0.014 | 9.67×10¹⁹ | 213.1060 | 24.4863 | 74.6035 | 145.8480 | −4.7846 | 207.8990 |

Between those rows, the 1.0×10¹⁷ electrons per cm³ of a net doping of 10¹⁷ have this σ/τ, in the same unit:

```
    0.2323     0.0278     0.0846
    0.0278     0.1624    -0.0017
    0.0846    -0.0017     0.2290
```

Dividing by ne²/mₑ = 0.2818, also in that unit, gives 1/m in 1/mₑ:

```
    0.825     0.099     0.300
    0.099     0.576    -0.006
    0.300    -0.006     0.813
```

Its principal masses are 0.89 along [2 0 1], 1.6 along (0.33, 0.81, −0.49) and 2.1 along [2 −1 −1]. The conductivity mass of grains side by side is their harmonic mean, 1.36 mₑ. The Fermi level lies 0.172 eV from the edge, inside the gap, where one parabolic band of free electrons would hold 3.24×10¹⁶ per cm³. The density-of-states mass is therefore (1.00×10¹⁷/3.24×10¹⁶)^(2/3) = 2.12 mₑ.

With four different tenths of the k-points left out of the fit, though never the two at the edges, the conductivity mass is 1.345, 1.351, 1.361 and 1.339. Its largest change, 0.017 mₑ, is taken as the error from the sampling. BoltzTraP2's four fits and sums, for both carriers, took 30 s on 4 CPUs (AMD EPYC).

Hotter carriers reach further from the edge, where a band is no longer a parabola and other valleys begin:

| Carriers | T (K) | Lightest | Middle | Heaviest | Conductivity mass | Density-of-states mass |
| --- | --- | --- | --- | --- | --- | --- |
| holes | 300 | 0.265 | 0.933 | 1.89 | 0.559 | 0.853 |
| holes | 600 | 0.395 | 1.56 | 2.34 | 0.833 | 1.31 |
| holes | 900 | 0.521 | 2.12 | 3.15 | 1.11 | 1.70 |
| electrons | 300 | 0.887 | 1.61 | 2.14 | 1.36 | 2.12 |
| electrons | 600 | 1.47 | 2.18 | 3.42 | 2.10 | 2.85 |
| electrons | 900 | 2.05 | 2.77 | 4.88 | 2.85 | 3.35 |

### The undoped crystal

A band holds carriers as N = 2(m kT/2πħ²)^(3/2) levels at its edge would, with m the density-of-states mass above. Heat then excites nᵢ = √(N_c N_v) exp(−E_g/2kT) of each kind. The gap is 0.934 + 0.752 = 1.686 eV, with the correction from the dielectric-dependent hybrid of r²SCAN, and is kept at its value for atoms at rest. Hybrids differ in how much exact exchange they mix in, and so in the gap. In the calculation of this polymorph's optics, HSE06 widens it by 1.715 − 1.036 = 0.679 eV. That would multiply nᵢ at 300 K by exp((0.752 − 0.679) eV/2kT), which is about 4.1, and shows how uncertain nᵢ is.

| T (K) | N_c (per cm³) | N_v (per cm³) | E_g/2kT | nᵢ (per cm³) | Fermi level above the valence top (eV) |
| --- | --- | --- | --- | --- | --- |
| 300 | 7.73×10¹⁹ | 1.98×10¹⁹ | 32.60 | 2.72×10⁵ | 0.825 |
| 600 | 3.42×10²⁰ | 1.07×10²⁰ | 16.30 | 1.59×10¹³ | 0.813 |
| 900 | 8.01×10²⁰ | 2.90×10²⁰ | 10.87 | 9.19×10¹⁵ | 0.803 |

### The Hall effect

With one kind of carrier alone, a Hall measurement gives n/r in place of the carriers' density n. With one time between collisions, the factor r is 1 for a single parabolic band, and departs from it where bands are warped or where light and heavy carriers conduct together. The sums were taken on a mesh of 99×99×55. For each carrier, S is the sum of v²(−∂f/∂E) along an axis, in 1/mₑ, and A is that of the slopes times the band's curvature in the plane of two axes, in 1/mₑ². For a field along axis 3, r₃ = A₁₂/(S₁S₂), and likewise for the others. None is given where the carriers would have to move along an axis with a mass over 3, since they would hop. A time that changes with energy would raise r. The fit and these sums took 39 s on 16 CPUs (Intel Xeon).

For holes, axes 1, 2 and 3 lie along (0.25, −0.97, −0.03), [−1 −1 2] and (0.94, 0.24, 0.26).

| T (K) | Per cm³ | S₁ | S₂ | S₃ | A₂₃ | A₁₃ | A₁₂ | r₁ | r₂ | r₃ |
| --- | --- | --- | --- | --- | --- | --- | --- | --- | --- | --- |
| 300 | 10¹⁷ | 3.770 | 1.071 | 0.5301 | 0.5277 | 1.283 | 4.096 | 0.93 | 0.64 | 1.01 |
| 300 | 10¹⁹ | 3.678 | 1.039 | 0.5311 | 0.5092 | 1.192 | 3.855 | 0.92 | 0.61 | 1.01 |
| 300 | 10²⁰ | 3.166 | 0.8431 | 0.5451 | 0.4125 | 0.7916 | 2.597 | 0.90 | 0.47 | 0.97 |
| 600 | 10¹⁷ | 2.511 | 0.6223 | 0.4657 | 0.2798 | 0.4351 | 1.735 | 0.98 | 0.38 | 1.11 |
| 600 | 10¹⁹ | 2.490 | 0.6147 | 0.4646 | 0.2756 | 0.4209 | 1.696 | 0.98 | 0.38 | 1.11 |
| 600 | 10²⁰ | 2.328 | 0.5573 | 0.4544 | 0.2436 | 0.3174 | 1.411 | 0.99 | 0.31 | 1.09 |
| 900 | 10¹⁷ | 1.883 | 0.4045 | 0.4196 | 0.1681 | 0.09826 | 0.9142 | 1.04 | 0.13 | 1.21 |
| 900 | 10¹⁹ | 1.876 | 0.4020 | 0.4191 | 0.1668 | 0.09425 | 0.9039 | 1.04 | 0.13 | 1.21 |
| 900 | 10²⁰ | 1.817 | 0.3815 | 0.4145 | 0.1560 | 0.06135 | 0.8211 | 1.04 | 0.09 | 1.20 |

For electrons, axes 1, 2 and 3 lie along [−2 0 −1], (−0.33, −0.81, 0.49) and [−2 1 1].

| T (K) | Per cm³ | S₁ | S₂ | S₃ | A₂₃ | A₁₃ | A₁₂ | r₁ | r₂ | r₃ |
| --- | --- | --- | --- | --- | --- | --- | --- | --- | --- | --- |
| 300 | 10¹⁷ | 1.127 | 0.6202 | 0.4662 | 0.2662 | 0.5327 | 0.7096 | 0.92 | 1.01 | 1.02 |
| 300 | 10¹⁹ | 1.119 | 0.6168 | 0.4631 | 0.2625 | 0.5253 | 0.7007 | 0.92 | 1.01 | 1.02 |
| 300 | 10²⁰ | 1.049 | 0.5891 | 0.4378 | 0.2329 | 0.4649 | 0.6259 | 0.90 | 1.01 | 1.01 |
| 600 | 10¹⁷ | 0.6769 | 0.4326 | 0.3211 | 0.1267 | 0.2277 | 0.3056 | 0.94 | 1.05 | 1.05 |
| 600 | 10¹⁹ | 0.6739 | 0.4314 | 0.3202 | 0.1258 | 0.2257 | 0.3030 | 0.94 | 1.05 | 1.05 |
| 600 | 10²⁰ | 0.6487 | 0.4209 | 0.3121 | 0.1181 | 0.2089 | 0.2805 | 0.93 | 1.03 | 1.03 |
| 900 | 10¹⁷ | 0.4711 | 0.3284 | 0.2527 | 0.07155 | 0.1125 | 0.1469 | 0.93 | 0.95 | 0.96 |
| 900 | 10¹⁹ | 0.4700 | 0.3279 | 0.2523 | 0.07125 | 0.1119 | 0.1460 | 0.93 | 0.94 | 0.96 |
| 900 | 10²⁰ | 0.4603 | 0.3233 | 0.2492 | 0.06857 | 0.1062 | 0.1382 | 0.92 | 0.93 | 0.94 |

### Limits

A mass's error bar is its largest change when a tenth of the k-points is left out of the fit. That covers the sampling alone, and not the functional or the model. No Boltzmann mobility is given. It would need the static permittivity and the elastic constants of this cell from DFT. Whether the crystal can be doped is a question for its defects.

## Thermoelectric transport in TaVAu2O6 (F1)

The bands are VASP's, in r²SCAN, with a Hubbard U where the polymorph has one.

The values are those of state F1-1, which stands for the polymorph. The bands, and any rates of scattering, are those of the calculation of the carriers.

### From the bands alone

The Seebeck coefficient S is the mean entropy that a carrier takes with it, over its charge. It depends on how the time between collisions changes with energy, and not on its size, so with few carriers, all of one kind, the bands nearly settle it. Rigid bands are filled to each doping. Two simple models show how much it hangs on the scattering: one time for all carriers, and a rate in proportion to the density of states, as sound waves give. σ/τ is the conductivity for each second of that one time. A mean S is tr(σS)/tr σ, in which each direction counts by its conductivity, so off-diagonal terms can put it outside the three entries shown. The second model's rate can turn the sign of S, which is that model's doing and no prediction. Where heat excites about as many carriers as the doping gives, electrons and holes cancel in S, which then hangs on the gap and on the ratio of their times.

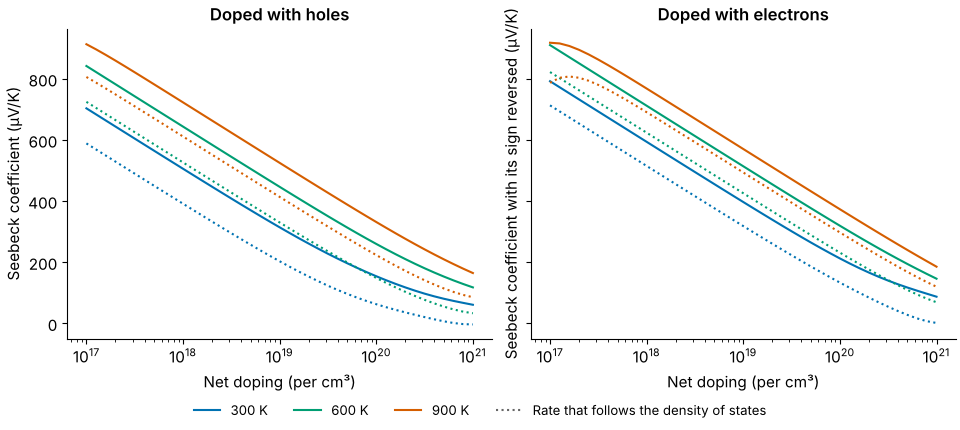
The Seebeck coefficient of TaVAu2O6 (F1) from its bands alone, for grains side by side. Solid lines give every carrier the same time between collisions, and dotted ones a rate of scattering in proportion to the density of states.

With holes, BoltzTraP2's sums give the following, with S in μV/K:

| T (K) | Net doping per cm³ | Fermi level into the band (eV) | S xx | S yy | S zz | Mean S | Mean S in the second model | σ/τ (S/(m s)) |
| --- | --- | --- | --- | --- | --- | --- | --- | --- |
| 300 | 10¹⁷ | −0.137 | +723 | +723 | +687 | +704 | +589 | 5.05×10¹⁵ |
| 300 | 3×10¹⁷ | −0.108 | +628 | +629 | +592 | +609 | +495 | 1.51×10¹⁶ |
| 300 | 10¹⁸ | −0.077 | +525 | +526 | +489 | +506 | +392 | 5.03×10¹⁶ |
| 300 | 3×10¹⁸ | −0.048 | +432 | +432 | +396 | +413 | +300 | 1.50×10¹⁷ |
| 300 | 10¹⁹ | −0.015 | +333 | +333 | +297 | +315 | +204 | 4.93×10¹⁷ |
| 300 | 3×10¹⁹ | +0.019 | +249 | +249 | +212 | +232 | +127 | 1.42×10¹⁸ |
| 300 | 10²⁰ | +0.063 | +166 | +167 | +133 | +155 | +63 | 4.28×10¹⁸ |
| 300 | 3×10²⁰ | +0.116 | +102 | +107 | +82 | +100 | +23 | 1.06×10¹⁹ |
| 300 | 10²¹ | +0.195 | +64 | +64 | +49 | +61 | −3 | 2.48×10¹⁹ |
| 600 | 10¹⁷ | −0.360 | +860 | +854 | +810 | +842 | +725 | 3.38×10¹⁵ |
| 600 | 3×10¹⁷ | −0.304 | +766 | +760 | +716 | +748 | +630 | 1.01×10¹⁶ |
| 600 | 10¹⁸ | −0.241 | +662 | +656 | +612 | +644 | +527 | 3.38×10¹⁶ |
| 600 | 3×10¹⁸ | −0.184 | +568 | +562 | +518 | +550 | +433 | 1.01×10¹⁷ |
| 600 | 10¹⁹ | −0.121 | +465 | +459 | +415 | +447 | +330 | 3.35×10¹⁷ |
| 600 | 3×10¹⁹ | −0.063 | +373 | +366 | +323 | +355 | +240 | 9.90×10¹⁷ |
| 600 | 10²⁰ | +0.005 | +277 | +270 | +227 | +260 | +149 | 3.14×10¹⁸ |
| 600 | 3×10²⁰ | +0.075 | +201 | +191 | +150 | +184 | +80 | 8.41×10¹⁸ |
| 600 | 10²¹ | +0.170 | +145 | +121 | +77 | +118 | +33 | 2.21×10¹⁹ |
| 900 | 10¹⁷ | −0.618 | +941 | +923 | +847 | +914 | +806 | 2.57×10¹⁵ |
| 900 | 3×10¹⁷ | −0.533 | +863 | +832 | +774 | +826 | +715 | 7.64×10¹⁵ |
| 900 | 10¹⁸ | −0.440 | +761 | +728 | +673 | +723 | +612 | 2.54×10¹⁶ |
| 900 | 3×10¹⁸ | −0.354 | +666 | +634 | +579 | +629 | +517 | 7.62×10¹⁶ |
| 900 | 10¹⁹ | −0.261 | +563 | +530 | +476 | +525 | +414 | 2.53×10¹⁷ |
| 900 | 3×10¹⁹ | −0.175 | +470 | +436 | +382 | +432 | +321 | 7.55×10¹⁷ |
| 900 | 10²⁰ | −0.078 | +370 | +336 | +281 | +332 | +224 | 2.45×10¹⁸ |
| 900 | 3×10²⁰ | +0.016 | +287 | +249 | +193 | +246 | +145 | 6.93×10¹⁸ |
| 900 | 10²¹ | +0.135 | +212 | +164 | +102 | +165 | +86 | 2.00×10¹⁹ |

With four different tenths of the k-points left out of the fit, the mean S at 300 K and 10¹⁹ holes per cm³ is +314.2, +314.5, +313.7 and +313.5.

With electrons, BoltzTraP2's sums give the following, with S in μV/K:

| T (K) | Net doping per cm³ | Fermi level into the band (eV) | S xx | S yy | S zz | Mean S | Mean S in the second model | σ/τ (S/(m s)) |
| --- | --- | --- | --- | --- | --- | --- | --- | --- |
| 300 | 10¹⁷ | −0.172 | −801 | −784 | −797 | −793 | −714 | 2.08×10¹⁵ |
| 300 | 3×10¹⁷ | −0.144 | −707 | −689 | −703 | −698 | −619 | 6.24×10¹⁵ |
| 300 | 10¹⁸ | −0.112 | −603 | −586 | −599 | −594 | −515 | 2.08×10¹⁶ |
| 300 | 3×10¹⁸ | −0.084 | −509 | −491 | −505 | −500 | −421 | 6.23×10¹⁶ |
| 300 | 10¹⁹ | −0.052 | −406 | −389 | −402 | −397 | −319 | 2.07×10¹⁷ |
| 300 | 3×10¹⁹ | −0.022 | −315 | −297 | −311 | −306 | −228 | 6.11×10¹⁷ |
| 300 | 10²⁰ | +0.016 | −223 | −201 | −220 | −213 | −134 | 1.95×10¹⁸ |
| 300 | 3×10²⁰ | +0.058 | −154 | −127 | −153 | −143 | −58 | 5.21×10¹⁸ |
| 300 | 10²¹ | +0.115 | −91 | −68 | −100 | −88 | −2 | 1.30×10¹⁹ |
| 600 | 10¹⁷ | −0.421 | −910 | −892 | −931 | −911 | −823 | 1.34×10¹⁵ |
| 600 | 3×10¹⁷ | −0.364 | −816 | −797 | −836 | −816 | −728 | 4.03×10¹⁵ |
| 600 | 10¹⁸ | −0.302 | −712 | −694 | −733 | −712 | −624 | 1.34×10¹⁶ |
| 600 | 3×10¹⁸ | −0.245 | −617 | −599 | −638 | −618 | −530 | 4.03×10¹⁶ |
| 600 | 10¹⁹ | −0.182 | −514 | −495 | −535 | −514 | −426 | 1.34×10¹⁷ |
| 600 | 3×10¹⁹ | −0.125 | −420 | −402 | −441 | −421 | −332 | 3.99×10¹⁷ |
| 600 | 10²⁰ | −0.060 | −318 | −301 | −341 | −320 | −232 | 1.30×10¹⁸ |
| 600 | 3×10²⁰ | +0.003 | −229 | −213 | −254 | −232 | −146 | 3.66×10¹⁸ |
| 600 | 10²¹ | +0.082 | −136 | −128 | −171 | −146 | −69 | 1.03×10¹⁹ |
| 900 | 10¹⁷ | −0.696 | −928 | −795 | −975 | −918 | −788 | 1.02×10¹⁵ |
| 900 | 3×10¹⁷ | −0.612 | −857 | −839 | −895 | −867 | −784 | 2.98×10¹⁵ |
| 900 | 10¹⁸ | −0.518 | −756 | −752 | −793 | −769 | −691 | 9.89×10¹⁵ |
| 900 | 3×10¹⁸ | −0.433 | −661 | −659 | −699 | −674 | −597 | 2.96×10¹⁶ |
| 900 | 10¹⁹ | −0.340 | −557 | −556 | −595 | −571 | −494 | 9.87×10¹⁶ |
| 900 | 3×10¹⁹ | −0.254 | −463 | −461 | −501 | −476 | −400 | 2.95×10¹⁷ |
| 900 | 10²⁰ | −0.159 | −360 | −359 | −398 | −374 | −298 | 9.70×10¹⁷ |
| 900 | 3×10²⁰ | −0.070 | −267 | −267 | −307 | −282 | −208 | 2.81×10¹⁸ |
| 900 | 10²¹ | +0.038 | −166 | −173 | −211 | −186 | −120 | 8.42×10¹⁸ |

With four different tenths of the k-points left out of the fit, the mean S at 300 K and 10¹⁹ electrons per cm³ is −395.2, −395.8, −398.4 and −394.5.

### Limits

The error bar on a Seebeck coefficient from the bands alone is its largest change when a tenth of the k-points is left out of the fit. That covers the sampling alone, and not the functional or the model. No power factor is given. It would need the static permittivity and the elastic constants of this cell from DFT. The bands are taken as rigid, and as they are at 0 K. Whether the crystal can be doped so far, or survives these temperatures, isn't decided here.
